# Simulated properties of Hg2Ge3Ru3Pb4F44, polymorph S100

The nominal charges in Hg2Ge3Ru3Pb4F44 are Hg +2, Ge +4, Ru +4, Pb +4 and F -1. A structure search gave the polymorphs and their orderings their names. “The learned potential” is the interatomic potential of that search. Our DFT code, like VASP, is a plane-wave DFT code. r²SCAN+EpsX is a hybrid whose share of exact exchange is set by the crystal's calculated ε∞. These logs supplement a report on the compound, whose other calculations supply the inputs that aren't derived here.

S100, an ordered state, as relaxed in r²SCAN+rVV10 with no U, in fractional coordinates:
P1; a 7.593, b 8.150, c 13.379, α 82.3, β 89.8, γ 81.5
Hg 0.739 0.606 0.950
Hg 0.688 0.199 0.532
Ge 0.596 0.567 0.722
Ge 0.204 0.209 0.574
Ge 0.678 0.792 0.491
Ru 0.971 0.003 0.789
Ru 0.447 0.276 0.937
Ru 0.075 0.041 0.259
Pb 0.209 0.726 0.036
Pb 0.166 0.719 0.527
Pb 0.374 0.415 0.303
Pb 0.748 0.719 0.209
F 0.223 0.529 0.169
F 0.114 0.154 0.710
F 0.225 0.940 0.370
F 0.808 0.522 0.784
F 0.490 0.686 0.488
F 0.044 0.828 0.714
F 0.484 0.767 0.023
F 0.420 0.190 0.629
F 0.828 0.872 0.865
F 0.526 0.071 0.900
F 0.374 0.618 0.676
F 0.166 0.421 0.594
F 0.228 0.282 0.879
F 0.672 0.297 0.987
F 0.665 0.749 0.638
F 0.901 0.174 0.862
F 0.533 0.697 0.819
F 0.224 0.990 0.572
F 0.664 0.431 0.633
F 0.527 0.377 0.803
F 0.781 0.081 0.697
F 0.978 0.233 0.529
F 0.537 0.986 0.495
F 0.495 0.634 0.249
F 0.931 0.798 0.091
F 0.234 0.935 0.171
F 0.371 0.191 0.059
F 0.539 0.249 0.242
F 0.576 0.396 0.415
F 0.386 0.499 0.967
F 0.282 0.249 0.446
F 0.845 0.617 0.496
F 0.931 0.132 0.151
F 0.619 0.942 0.159
F 0.675 0.834 0.356
F 0.856 0.913 0.512
F 0.188 0.234 0.249
F 0.210 0.574 0.377
F 0.913 0.135 0.346
F 0.748 0.532 0.112
F 0.167 0.927 0.878
F 0.974 0.841 0.279
F 0.039 0.592 0.955
F 0.885 0.529 0.297
Hg has 6 or 7 F at 2.17–2.54 Å (uncounted ones from 2.62); Ge has 6 F at 1.75–1.97 Å; Ru has 6 F at 1.81–2.00 Å; Pb has 6 or 9 F at 1.97–2.88 Å (uncounted ones from 2.36).
By those neighbours, no two Hg share an anion; the Ge polyhedra share corners with one another and form isolated groups; no two Ru share an anion; the Pb polyhedra share corners with one another and form chains. All the bonds between cations and anions together form a three-dimensional network.

A calculation below may use another cell or other axes, or relax the structure again.

## Magnetism of Hg2Ge3Ru3Pb4F44, polymorph S100

These runs look for the magnetic ground state. They fix a Hubbard U, try several fillings of the open shells, and go on to compare spin orders where there are any to compare.

Starting structure, polymorph S100, as r²SCAN+rVV10 relaxed it
atoms  volume (Å³ an atom)
56     14.487

Our DFT code, linear response in r²SCAN+U, polymorph S100, in a first state, with U in = Ru 4.0 eV, cell repeated 1×1×1
Crystal: 56 atoms, lattice volume = 811.267 Å³
Ru (atom 47 and its equivalents): n₀ = 5.5005, χ₀ = -0.3744 eV⁻¹, χ = -0.1625 eV⁻¹, U = 3.484 eV
Ru (atom 48 and its equivalents): n₀ = 5.5075, χ₀ = -0.3499 eV⁻¹, χ = -0.1595 eV⁻¹, U = 3.410 eV
Ru (atom 49 and its equivalents): n₀ = 5.4898, χ₀ = -0.3498 eV⁻¹, χ = -0.1595 eV⁻¹, U = 3.412 eV

Our DFT code, linear response in r²SCAN+U, polymorph S100, in the lowest state of the search below, with U in = Ru 3.44 eV, cell repeated 1×1×1
Crystal: 56 atoms, lattice volume = 811.267 Å³
Ru (atom 47 and its equivalents): n₀ = 5.5145, χ₀ = -0.3809 eV⁻¹, χ = -0.1638 eV⁻¹, U = 3.479 eV
Ru (atom 48 and its equivalents): n₀ = 5.5203, χ₀ = -0.3533 eV⁻¹, χ = -0.1605 eV⁻¹, U = 3.399 eV
Ru (atom 49 and its equivalents): n₀ = 5.5032, χ₀ = -0.3537 eV⁻¹, χ = -0.1606 eV⁻¹, U = 3.401 eV

U by element, polymorph S100. The U used comes from the state before the last search, as the mean over that element's sites, and the last column is how far it moves when recalculated in that search's lowest state
element  U used (eV)  from             change (eV)
Ru       3.44         linear response  -0.01

Occupation-matrix control in r²SCAN+U, polymorph S100, Ru with 3 electrons: 12 of 12 starts converged, and the lowest 12 end within 1 meV an ion of each other
above lowest (eV an ion)  gap (eV)  moments (μB)
0.0000                    0.64      F |m| 0.00 to 0.22 Ru |m| 1.58 to 1.62 Pb |m| 0.00 to 0.14

Our DFT code, U-ramping in r²SCAN+U, polymorph S100 (some columns)
ramp step   1: up U = 0.0000 eV  F+E_penalty+E_count = -141541.45352103 eV  (n_scf = 23, accepted)
ramp step   2: up U = 0.2500 eV  F+E_penalty+E_count = -141540.81570268 eV  (n_scf = 11, accepted)
ramp step   3: up U = 0.5000 eV  F+E_penalty+E_count = -141540.17896668 eV  (n_scf = 11, accepted)
ramp step   4: up U = 1.0000 eV  F+E_penalty+E_count = -141538.90876185 eV  (n_scf = 12, accepted)
ramp step   5: up U = 1.5000 eV  F+E_penalty+E_count = -141537.64298800 eV  (n_scf = 12, accepted)
ramp step   6: up U = 2.2500 eV  F+E_penalty+E_count = -141535.75295907 eV  (n_scf = 13, accepted)
ramp step   7: up U = 3.0000 eV  F+E_penalty+E_count = -141533.87393384 eV  (n_scf = 13, accepted)
ramp step   8: up U = 3.4400 eV  F+E_penalty+E_count = -141532.77707186 eV  (n_scf = 12, accepted)

The routes to the ground state at that U, polymorph S100. Each is named for its start, which the run is free to leave. The fillings tried have the nominal charge's count of electrons, or one within an electron of it. Where none of them beat the state that the search began with, an element's lowest filling is that state's
route                          E (eV)         gap (eV)  moments (μB)
lowest of all                  -141532.77707  0.64      F |m| 0.00 to 0.22 Ru +1.59,+1.58,+1.62 Pb -0.14,+0.00,-0.00,-0.00
each element's lowest filling  -141532.77707  0.639     F |m| 0.00 to 0.22 Ru +1.59,+1.58,+1.62 Pb -0.14,+0.00,-0.00,-0.00
Our code's search              -141532.77707  0.64      F |m| 0.00 to 0.22 Ru +1.59,+1.58,+1.62 Pb -0.14,+0.00,-0.00,-0.00
U-ramping                      -141532.77707  0.64      F |m| 0.00 to 0.22 Ru +1.59,+1.58,+1.62 Pb -0.14,+0.00,-0.00,-0.00

The state that goes on, after relaxation of the cell and atoms in r²SCAN+U+D4, polymorph S100
state      atoms  volume (Å³ an atom)  space group  E (eV)         gap (eV)  moments (μB)
filling 1  56     14.878               P1           -141535.65408  0.656     F |m| 0.00 to 0.22 Ru +1.60,+1.58,+1.62 Pb -0.13,+0.00,-0.00,-0.00

The primitive cell to which the supercells and wavevectors below refer, and its spins, polymorph S100
a =   7.6712  -0.0385   0.0042  (Å; length 7.671)
b =   1.1823   8.1378   0.0048  (Å; length 8.223)
c =   0.1051   1.8613  13.3374  (Å; length 13.467)
element  fractional position   moment (μB)
Ru       0.9709 0.0032 0.7873  +1.60
Ru       0.4493 0.2752 0.9364  +1.58
Ru       0.0863 0.0392 0.2590  +1.62

The order that is called the lowest from here on, polymorph S100
ududud in 101/011/002

Heisenberg fit, E = −Σ J s·s′ over pairs of unit spins within 7.79 Å, polymorph S100: 24 orders, rms energy 7.328 meV, rms miss of an order that is left out 6.137 meV
pair   distance (Å)  pairs a cell  J (meV)         error (meV)
Ru–Ru  4.87–4.87     1             0.796           0.864
Ru–Ru  5.11–5.11     1             1.284           0.834
Ru–Ru  5.42–5.42     1             -0.128          0.777
Ru–Ru  6.47–6.47     2             1.227           0.421
Ru–Ru  6.64–6.64     1             not determined
Ru–Ru  7.13–7.13     1             not determined
Ru–Ru  7.67–7.69     4             not determined

No Monte Carlo for polymorph S100, as the fit doesn't determine the couplings: it misses an order that is left out by over two fifths of the rms energy
range of the orders' energies, a spin, over k_B (K): 103

The lowest order after its own relaxation in r²SCAN+U+D4, polymorph S100. A supercell has its own k-mesh, so this energy doesn't compare with the primitive cell's
state         atoms  volume (Å³ an atom)  space group  E (eV)         gap (eV)  moments (μB)
lowest order  112    14.871               P1           -283071.31101  0.716     F |m| 0.00 to 0.22 Ru +1.60,-1.59,+1.62,-1.60,+1.59,-1.62 Pb +0.13,-0.00,+0.00,-0.00,-0.13,+0.00,-0.00,+0.00



Our DFT code, the lowest of the runs with spin–orbit coupling, polymorph S100. Fully relativistic potentials give this energy a zero of its own.
r²SCAN+U gives a shell that isn't half full too little orbital moment, in an f shell by several times, so its orbital and total moments here are unreliable
Magnetization: |M| = 0.0000 μB,  M = (+0.0000, +0.0000, +0.0000) μB
E sigma→0 (E₀):  -282637.261003 eV
--- Hubbard shell moments (per corrected site; Tr N in electrons; μ in μ_B) ---
  shell 0 (Ru): Tr N=5.5104  μ_S=(+2.1389, -0.0981, -0.1037)  μ_L=(-0.0277, +0.0040, +0.0023)  μ=(+2.1112, -0.0941, -0.1014)
  shell 1 (Ru): Tr N=5.5161  μ_S=(-2.1447, +0.0991, +0.1023)  μ_L=(+0.0293, -0.0028, +0.0001)  μ=(-2.1155, +0.0963, +0.1024)
  shell 2 (Ru): Tr N=5.5011  μ_S=(+2.1609, -0.0996, -0.1028)  μ_L=(-0.0302, +0.0036, +0.0011)  μ=(+2.1307, -0.0961, -0.1017)
  shell 3 (Ru): Tr N=5.5104  μ_S=(-2.1389, +0.0981, +0.1037)  μ_L=(+0.0277, -0.0040, -0.0023)  μ=(-2.1112, +0.0941, +0.1014)
  shell 4 (Ru): Tr N=5.5161  μ_S=(+2.1447, -0.0991, -0.1023)  μ_L=(-0.0293, +0.0028, -0.0001)  μ=(+2.1155, -0.0963, -0.1024)
  (the other shells' lines are left out)

Our DFT code, high-frequency dielectric tensor by linear response in HSE06, polymorph S100, and the hybrid's share of exact exchange
  2.602   -0.021    0.035
 -0.021    2.492   -0.032
  0.035   -0.032    2.620
3 / trace = 3 / 7.714 = 0.389
Our DFT code warned that the k-mesh looks too coarse for this response.

On the structure relaxed in r2SCAN+EpsX+D4, polymorph S100 (112 atoms, P1, 14.752 Å³ an atom). The gaps are between the points of a coarse k-mesh, and so are upper limits
method and order                E (eV)         gap (eV)  net moment (μB)  moments (μB)
r2SCAN+EpsX+D4, lowest order    -282957.32669  3.733     0.0              F |m| 0.00 to 0.22 Ru +1.67,-1.64,+1.68,-1.67,+1.64,-1.68 Pb +0.16,-0.00,+0.00,-0.00,-0.16,+0.00,-0.00,+0.00
r2SCAN+EpsX+D4, parallel spins  -282957.32142  3.627     16.0             F |m| 0.00 to 0.22 Ru +1.67,+1.63,+1.68,+1.67,+1.63,+1.68 Pb -0.16,+0.00,-0.00,-0.00,-0.16,+0.00,-0.00,-0.00
HSE06+D4, lowest order          -282704.24075  1.573     0.0              F |m| 0.00 to 0.21 Ru +1.56,-1.54,+1.57,-1.56,+1.54,-1.57 Pb +0.14,-0.00,+0.00,-0.00,-0.14,+0.00,-0.00,+0.00

The lowest order's own cell after that relaxation, and its moments over 0.3 μB, polymorph S100
a =  -6.5567   7.9952  -0.0037  (Å; length 10.340)
b =  -8.9392  -7.9145  -0.1326  (Å; length 11.940)
c =  -0.9742  -6.0539  13.3433  (Å; length 14.685)
element  fractional position   moment (μB)
Ru       0.4019 0.6247 0.7798  +1.67
Ru       0.8737 0.6742 0.9340  -1.64
Ru       0.6447 0.2998 0.2723  +1.68
Ru       0.9019 0.1247 0.7798  -1.67
Ru       0.3737 0.1742 0.9340  +1.64
Ru       0.1447 0.7998 0.2723  -1.68

### Limits

An order is the lowest only among the collinear ones that were tried, and on the one state of the open shells that they started from. Any temperature is for classical spins with fitted couplings. For an open f shell that isn't half filled, those leave out the shell's large anisotropy, and the temperature is no prediction.

## Charges and bonding of Hg2Ge3Ru3Pb4F44 in polymorph S100

It is one ordered structure, in space group P1.

Bader's analysis divides space at the surfaces across which the electron density has no gradient, so that each nucleus has a basin. The basins were found in the density of all electrons, rebuilt from the projector-augmented waves, with the weights of Yu and Trinkle in critic2. The smooth valence density was then added up in them, since a grid can't resolve the cusps at the nuclei.

The cell has 56 atoms, and these vectors in Å, which fix the axes x, y and z and all fractional coordinates: a₁ = (7.5925, -0.0037, -0.0164); a₂ = (1.2067, 8.0599, -0.0105); a₃ = (0.0765, 1.8229, 13.2541). The density is that of r²SCAN+rVV10 in VASP at 600 eV, on a 3×2×2 mesh of k-points, and is tabulated on a grid of 120×120×192 points. A Hubbard U − J of 2.1 eV on the d shell of Ru is added, as calculated in VASP for this composition, chosen within the range tried to match HSE06's moment, and the structure is kept as it was relaxed, without a U and with the relaxation's own spins. The spins are in the lowest collinear order that was found for a cell of 56 atoms, with all parallel.

```
       N       E                     dE             d eps       ncg     rms          rms(c)
DAV:   1     0.149976015961E+05    0.14998E+05   -0.21826E+05 13648   0.347E+03
DAV:   2     0.386973778286E+04   -0.11128E+05   -0.10500E+05 10384   0.147E+03
DAV:   3     0.437992897140E+01   -0.38654E+04   -0.35510E+04 13696   0.679E+02
DAV:   4    -0.848441222640E+03   -0.85282E+03   -0.82191E+03 17352   0.338E+02
DAV:   5    -0.927927258862E+03   -0.79486E+02   -0.77867E+02 19512   0.132E+02
DAV:   6    -0.931652238120E+03   -0.37250E+01   -0.36937E+01 19456   0.311E+01    0.827E+01
DAV:   7    -0.674552210677E+03    0.25710E+03   -0.29363E+02 17328   0.589E+01    0.522E+01
DAV:   8    -0.673455779674E+03    0.10964E+01   -0.28011E+01 18800   0.296E+01    0.426E+01
DAV:   9    -0.672858704636E+03    0.59708E+00   -0.17395E+01 19024   0.369E+01    0.240E+01
DAV:  10    -0.673693923329E+03   -0.83522E+00   -0.61333E+00 18824   0.129E+01    0.136E+01
DAV:  11    -0.673615537194E+03    0.78386E-01   -0.29817E+00 16256   0.153E+01    0.278E+00
DAV:  12    -0.673661043274E+03   -0.45506E-01   -0.59391E-01 17360   0.550E+00    0.187E+00
DAV:  13    -0.673664273663E+03   -0.32304E-02   -0.66810E-02 18752   0.152E+00    0.117E+00
DAV:  14    -0.673664704441E+03   -0.43078E-03   -0.16565E-02 17904   0.945E-01    0.574E-01
DAV:  15    -0.673665418588E+03   -0.71415E-03   -0.75019E-03 18520   0.537E-01    0.343E-01
DAV:  16    -0.673665389911E+03    0.28677E-04   -0.29365E-03 18680   0.329E-01    0.270E-01
DAV:  17    -0.673665246758E+03    0.14315E-03   -0.64016E-04 17768   0.193E-01    0.213E-01
DAV:  18    -0.673664931533E+03    0.31522E-03   -0.24012E-04 12792   0.254E-01    0.691E-02
DAV:  19    -0.673664931747E+03   -0.21308E-06   -0.76200E-04 16400   0.130E-01    0.412E-02
DAV:  20    -0.673664870359E+03    0.61387E-04   -0.79221E-05 10032   0.104E-01    0.275E-02
DAV:  21    -0.673664833064E+03    0.37295E-04   -0.70934E-05 10024   0.983E-02    0.408E-02
DAV:  22    -0.673664837942E+03   -0.48782E-05   -0.13325E-04 11112   0.822E-02
   1 F= -.67366484E+03 E0= -.67366484E+03  d E =-.208328E-39  mag=     7.9997
```

This is critic2's table, with the atoms in order of atomic number. Volumes are in bohr³, each of 0.14818 Å³. The last column has the valence electrons in each basin, and the columns cp, ncp and mult, which label the sites, aren't used. Nor are Pop and Lap, the sums of the whole density and its Laplacian, which the cusps spoil.

```
* Integrated atomic properties
# Integrable properties 1 to 4
# Id   cp   ncp   Name  Z   mult     Volume            Pop             Lap          electrons
  1    1    1      F    9   --   1.04315995E+02  9.59022539E+00 -1.77079849E+00  7.66652496E+00
  2    2    2      F    9   --   9.40389646E+01  9.58101271E+00 -1.06616740E-01  7.64968183E+00
  3    3    3      F    9   --   9.89986880E+01  9.82572625E+00 -7.78591021E-01  7.59427695E+00
  4    4    4      F    9   --   1.13446702E+02  9.63912388E+00  3.54437348E-01  7.69061999E+00
  5    5    5      F    9   --   8.94026486E+01  9.70642731E+00  2.53078865E-02  7.73532644E+00
  6    6    6      F    9   --   1.11319632E+02  9.53035842E+00  9.94943394E-01  7.56175019E+00
  7    7    7      F    9   --   9.92220234E+01  9.60624358E+00 -1.19901067E+01  7.60091895E+00
  8    8    8      F    9   --   1.07686069E+02  9.66860188E+00 -1.47701843E-01  7.70141501E+00
  9    9    9      F    9   --   9.37379773E+01  9.50690614E+00 -4.59507963E-02  7.53140533E+00
  10   10   10     F    9   --   1.15211095E+02  9.44653280E+00  5.47108076E-02  7.49233958E+00
  11   11   11     F    9   --   1.06261168E+02  9.78112813E+00 -2.68208115E-01  7.72502320E+00
  12   12   12     F    9   --   1.08698455E+02  9.72215380E+00 -4.79218688E-02  7.72338550E+00
  13   13   13     F    9   --   1.24032918E+02  9.51112518E+00  1.10007880E-01  7.50989677E+00
  14   14   14     F    9   --   1.05135010E+02  9.47456033E+00  1.02062030E-01  7.55351736E+00
  15   15   15     F    9   --   9.53019399E+01  9.69665543E+00  2.04766347E-06  7.73421241E+00
  16   16   16     F    9   --   1.09907138E+02  9.47812289E+00  1.76803002E-01  7.47894655E+00
  17   17   17     F    9   --   1.06135402E+02  9.68291551E+00 -2.78078446E-02  7.68513700E+00
  18   18   18     F    9   --   9.21237303E+01  9.82143684E+00 -5.08803082E-01  7.72910044E+00
  19   19   19     F    9   --   9.43803324E+01  9.64747024E+00 -3.65147224E-01  7.71208083E+00
  20   20   20     F    9   --   8.86186502E+01  9.65697515E+00  6.20047667E-02  7.68503918E+00
  21   21   21     F    9   --   9.68648431E+01  9.55422311E+00 -4.35623961E-01  7.56552719E+00
  22   22   22     F    9   --   9.49970895E+01  9.67142629E+00 -8.37281766E-01  7.70997241E+00
  23   23   23     F    9   --   8.76754078E+01  9.67034199E+00 -6.70192997E-02  7.69390738E+00
  24   24   24     F    9   --   9.75852962E+01  9.69994660E+00  5.72040063E-01  7.69425246E+00
  25   25   25     F    9   --   1.00764526E+02  9.63437643E+00 -1.89338642E+00  7.68151109E+00
  26   26   26     F    9   --   1.01122969E+02  9.69258579E+00 -1.17572807E+00  7.58219268E+00
  27   27   27     F    9   --   1.10317353E+02  9.44266830E+00  1.41442951E-01  7.46187743E+00
  28   28   28     F    9   --   1.24762595E+02  9.49943255E+00  1.26034086E-01  7.54118959E+00
  29   29   29     F    9   --   9.68685645E+01  9.58177515E+00  6.28978246E-01  7.64210289E+00
  30   30   30     F    9   --   9.06197733E+01  9.63364240E+00 -2.65028023E-01  7.63627704E+00
  31   31   31     F    9   --   8.96694483E+01  9.69640345E+00 -1.14811312E-02  7.73173918E+00
  32   32   32     F    9   --   9.99140345E+01  9.69201810E+00 -7.01533723E-01  7.71359220E+00
  33   33   33     F    9   --   1.27621992E+02  9.51526244E+00  2.17115990E-01  7.47948903E+00
  34   34   34     F    9   --   1.10584444E+02  9.50311576E+00 -2.37209342E-01  7.53716858E+00
  35   35   35     F    9   --   9.53399942E+01  9.72049974E+00  5.72295424E-02  7.72089449E+00
  36   36   36     F    9   --   8.69219209E+01  9.66598946E+00  1.18704785E-01  7.73657207E+00
  37   37   37     F    9   --   9.65003625E+01  9.61240268E+00  2.02154140E+00  7.59884527E+00
  38   38   38     F    9   --   9.59114892E+01  9.63243163E+00  5.26428730E-01  7.63114459E+00
  39   39   39     F    9   --   1.04470028E+02  9.46389410E+00 -9.34890776E-02  7.52542327E+00
  40   40   40     F    9   --   1.06718597E+02  9.59885195E+00 -1.00054125E+00  7.62955186E+00
  41   41   41     F    9   --   1.10052121E+02  9.55942612E+00 -2.85130082E-01  7.57870541E+00
  42   42   42     F    9   --   8.40747668E+01  9.61244757E+00  3.23832440E-01  7.60828879E+00
  43   43   43     F    9   --   1.17142861E+02  9.61879694E+00 -2.04635066E-01  7.63416494E+00
  44   44   44     F    9   --   1.14196973E+02  9.56107969E+00 -4.17921490E+00  7.57017353E+00
  45   45   45     Ge   32  --   3.78624523E+01  2.79555082E+01  1.15914359E-03  1.12118594E+01
  46   46   46     Ge   32  --   3.76832389E+01  2.87023563E+01 -4.37489557E-01  1.11994344E+01
  47   47   47     Ge   32  --   3.77935770E+01  2.86370520E+01 -3.47541277E-01  1.12141969E+01
  48   48   48     Ru   44  --   6.39994498E+01  3.97083695E+01  1.60432370E-02  1.34447219E+01
  49   49   49     Ru   44  --   6.40876214E+01  4.32235621E+01 -4.07942389E-02  1.34493799E+01
  50   50   50     Ru   44  --   6.34159760E+01  4.56102291E+01  1.31946219E-01  1.34323664E+01
  51   51   51     Hg   80  --   1.22306964E+02  7.27580292E+01  9.74480389E-01  1.85870880E+01
  52   52   52     Hg   80  --   1.17019436E+02  7.60804165E+01  1.23475095E+00  1.85322553E+01
  53   53   53     Pb   82  --   1.20089141E+02  1.10964125E+02  1.47151161E+01  1.39666741E+01
  54   54   54     Pb   82  --   1.36180507E+02  8.14642088E+01  2.84196348E+00  1.42656674E+01
  55   55   55     Pb   82  --   8.87188568E+01  8.68652168E+01  1.12236585E+00  1.35040587E+01
  56   56   56     Pb   82  --   8.68673129E+01  7.88364095E+01  6.19328092E-01  1.35271472E+01
------------------------------------------------------------------------------------------------
  Sum                            5.47469652E+03  1.14391222E+03 -1.61278768E-11  5.02000011E+02
```

critic2 took 14.5 s, reading the grids included, with 16 threads (AMD EPYC).

The basins hold 502.000 of the cell's 502 valence electrons, and fill 811.27 of its 811.27 Å³. An atom's charge is the valence count that the calculation gives it, less the electrons N in its basin. Its radius is that of a sphere of the basin's volume.

The moments are sums of VASP's spin density in soft-edged spheres round the atoms, as large as can be without overlapping (radii F 0.80 Å, Ru 0.82 Å). They miss the spin between the spheres, so they can lie below VASP's projected moments.

| Site | Atoms | Fractional position | Valence | N | Charge (e) | Volume (Å³) | Radius (Å) | Moment in a sphere (μB) |
| --- | --- | --- | --- | --- | --- | --- | --- | --- |
| Hg1 | 1 | 0.739 0.606 0.950 | 20 | 18.587 | +1.413 | 18.12 | 1.63 | -0.01 |
| Hg2 | 1 | 0.688 0.199 0.532 | 20 | 18.532 | +1.468 | 17.34 | 1.61 | 0.00 |
| Ge1 | 1 | 0.596 0.567 0.722 | 14 | 11.212 | +2.788 | 5.61 | 1.10 | 0.00 |
| Ge2 | 1 | 0.204 0.209 0.574 | 14 | 11.199 | +2.801 | 5.58 | 1.10 | 0.00 |
| Ge3 | 1 | 0.678 0.792 0.491 | 14 | 11.214 | +2.786 | 5.60 | 1.10 | 0.00 |
| Ru1 | 1 | 0.971 0.003 0.789 | 16 | 13.445 | +2.555 | 9.48 | 1.31 | +1.58 |
| Ru2 | 1 | 0.447 0.276 0.937 | 16 | 13.449 | +2.551 | 9.50 | 1.31 | +1.58 |
| Ru3 | 1 | 0.075 0.041 0.259 | 16 | 13.432 | +2.568 | 9.40 | 1.31 | +1.60 |
| Pb1 | 1 | 0.209 0.726 0.036 | 16 | 13.967 | +2.033 | 17.80 | 1.62 | -0.09 |
| Pb2 | 1 | 0.166 0.719 0.527 | 16 | 14.266 | +1.734 | 20.18 | 1.69 | 0.00 |
| Pb3 | 1 | 0.374 0.415 0.303 | 16 | 13.504 | +2.496 | 13.15 | 1.46 | 0.00 |
| Pb4 | 1 | 0.748 0.719 0.209 | 16 | 13.527 | +2.473 | 12.87 | 1.45 | 0.00 |
| F1 | 1 | 0.223 0.529 0.169 | 7 | 7.667 | -0.667 | 15.46 | 1.55 | -0.04 |
| F2 | 1 | 0.114 0.154 0.710 | 7 | 7.650 | -0.650 | 13.94 | 1.49 | +0.04 |
| F3 | 1 | 0.225 0.940 0.370 | 7 | 7.594 | -0.594 | 14.67 | 1.52 | +0.10 |
| F4 | 1 | 0.808 0.522 0.784 | 7 | 7.691 | -0.691 | 16.81 | 1.59 | 0.00 |
| F5 | 1 | 0.490 0.686 0.488 | 7 | 7.735 | -0.735 | 13.25 | 1.47 | 0.00 |
| F6 | 1 | 0.044 0.828 0.714 | 7 | 7.562 | -0.562 | 16.50 | 1.58 | +0.14 |
| F7 | 1 | 0.484 0.767 0.023 | 7 | 7.601 | -0.601 | 14.70 | 1.52 | -0.21 |
| F8 | 1 | 0.420 0.190 0.629 | 7 | 7.701 | -0.701 | 15.96 | 1.56 | 0.00 |
| F9 | 1 | 0.828 0.872 0.865 | 7 | 7.531 | -0.531 | 13.89 | 1.49 | +0.11 |
| F10 | 1 | 0.526 0.071 0.900 | 7 | 7.492 | -0.492 | 17.07 | 1.60 | +0.15 |
| F11 | 1 | 0.374 0.618 0.676 | 7 | 7.725 | -0.725 | 15.75 | 1.55 | 0.00 |
| F12 | 1 | 0.166 0.421 0.594 | 7 | 7.723 | -0.723 | 16.11 | 1.57 | 0.00 |
| F13 | 1 | 0.228 0.282 0.879 | 7 | 7.510 | -0.510 | 18.38 | 1.64 | +0.16 |
| F14 | 1 | 0.672 0.297 0.987 | 7 | 7.553 | -0.553 | 15.58 | 1.55 | +0.12 |
| F15 | 1 | 0.665 0.749 0.638 | 7 | 7.734 | -0.734 | 14.12 | 1.50 | 0.00 |
| F16 | 1 | 0.900 0.174 0.862 | 7 | 7.479 | -0.479 | 16.29 | 1.57 | +0.18 |
| F17 | 1 | 0.533 0.697 0.819 | 7 | 7.685 | -0.685 | 15.73 | 1.55 | 0.00 |
| F18 | 1 | 0.224 0.990 0.572 | 7 | 7.729 | -0.729 | 13.65 | 1.48 | 0.00 |
| F19 | 1 | 0.664 0.431 0.633 | 7 | 7.712 | -0.712 | 13.99 | 1.49 | 0.00 |
| F20 | 1 | 0.527 0.377 0.803 | 7 | 7.685 | -0.685 | 13.13 | 1.46 | +0.03 |
| F21 | 1 | 0.781 0.081 0.697 | 7 | 7.566 | -0.566 | 14.35 | 1.51 | +0.09 |
| F22 | 1 | 0.978 0.233 0.529 | 7 | 7.710 | -0.710 | 14.08 | 1.50 | 0.00 |
| F23 | 1 | 0.537 0.986 0.495 | 7 | 7.694 | -0.694 | 12.99 | 1.46 | 0.00 |
| F24 | 1 | 0.495 0.634 0.249 | 7 | 7.694 | -0.694 | 14.46 | 1.51 | 0.00 |
| F25 | 1 | 0.931 0.798 0.091 | 7 | 7.681 | -0.681 | 14.93 | 1.53 | -0.08 |
| F26 | 1 | 0.234 0.935 0.171 | 7 | 7.582 | -0.582 | 14.98 | 1.53 | +0.08 |
| F27 | 1 | 0.371 0.191 0.059 | 7 | 7.462 | -0.462 | 16.35 | 1.57 | +0.15 |
| F28 | 1 | 0.539 0.249 0.242 | 7 | 7.541 | -0.541 | 18.49 | 1.64 | -0.01 |
| F29 | 1 | 0.576 0.396 0.415 | 7 | 7.642 | -0.642 | 14.35 | 1.51 | 0.00 |
| F30 | 1 | 0.386 0.499 0.967 | 7 | 7.636 | -0.636 | 13.43 | 1.47 | +0.05 |
| F31 | 1 | 0.282 0.249 0.446 | 7 | 7.732 | -0.732 | 13.29 | 1.47 | 0.00 |
| F32 | 1 | 0.845 0.617 0.496 | 7 | 7.714 | -0.714 | 14.81 | 1.52 | 0.00 |
| F33 | 1 | 0.931 0.132 0.151 | 7 | 7.479 | -0.479 | 18.91 | 1.65 | +0.17 |
| F34 | 1 | 0.619 0.942 0.159 | 7 | 7.537 | -0.537 | 16.39 | 1.58 | -0.02 |
| F35 | 1 | 0.675 0.834 0.356 | 7 | 7.721 | -0.721 | 14.13 | 1.50 | 0.00 |
| F36 | 1 | 0.856 0.913 0.512 | 7 | 7.737 | -0.737 | 12.88 | 1.45 | 0.00 |
| F37 | 1 | 0.188 0.234 0.249 | 7 | 7.599 | -0.599 | 14.30 | 1.51 | +0.08 |
| F38 | 1 | 0.210 0.574 0.377 | 7 | 7.631 | -0.631 | 14.21 | 1.50 | 0.00 |
| F39 | 1 | 0.913 0.135 0.346 | 7 | 7.525 | -0.525 | 15.48 | 1.55 | +0.14 |
| F40 | 1 | 0.748 0.532 0.112 | 7 | 7.630 | -0.630 | 15.81 | 1.56 | -0.01 |
| F41 | 1 | 0.167 0.927 0.878 | 7 | 7.579 | -0.579 | 16.31 | 1.57 | +0.06 |
| F42 | 1 | 0.974 0.841 0.279 | 7 | 7.608 | -0.608 | 12.46 | 1.44 | +0.06 |
| F43 | 1 | 0.039 0.592 0.955 | 7 | 7.634 | -0.634 | 17.36 | 1.61 | -0.12 |
| F44 | 1 | 0.885 0.529 0.297 | 7 | 7.570 | -0.570 | 16.92 | 1.59 | -0.01 |

For an error bar the charges were found again in r²SCAN+U with lighter settings: 500 eV, a 2×2×1 mesh, a grid of 90×96×160 points and no rVV10.

```
* Integrated atomic properties
# Integrable properties 1 to 4
# Id   cp   ncp   Name  Z   mult     Volume            Pop             Lap          electrons
  1    1    1      F    9   --   1.04376347E+02  1.00090607E+01  3.44654767E-01  7.66782842E+00
  2    2    2      F    9   --   9.45285267E+01  9.56008009E+00 -3.86012738E-02  7.65264522E+00
  3    3    3      F    9   --   9.90683192E+01  9.56293402E+00  3.37843394E-01  7.59236336E+00
  4    4    4      F    9   --   1.12514078E+02  9.61269215E+00 -6.15090229E-01  7.68873699E+00
  5    5    5      F    9   --   8.91185545E+01  1.02068410E+01  4.57117645E+00  7.73395820E+00
  6    6    6      F    9   --   1.11285300E+02  9.48794985E+00  6.28501631E-01  7.56135919E+00
  7    7    7      F    9   --   9.90657509E+01  9.43700673E+00  1.51406997E+00  7.59925900E+00
  8    8    8      F    9   --   1.07479990E+02  9.61529803E+00  9.76439887E-02  7.70035482E+00
  9    9    9      F    9   --   9.36386135E+01  9.38076876E+00  7.26965427E-02  7.53102696E+00
  10   10   10     F    9   --   1.15086114E+02  9.51080296E+00 -1.61087757E-01  7.48869104E+00
  11   11   11     F    9   --   1.05993086E+02  9.69004116E+00 -3.41408722E-02  7.72325395E+00
  12   12   12     F    9   --   1.08614207E+02  9.76673727E+00  1.43352359E+00  7.72431518E+00
  13   13   13     F    9   --   1.24166926E+02  9.39843416E+00  1.89600614E-01  7.50405875E+00
  14   14   14     F    9   --   1.04524417E+02  9.42665217E+00 -7.78117648E-01  7.54863336E+00
  15   15   15     F    9   --   9.56551631E+01  1.00610753E+01 -1.72764551E-01  7.73859319E+00
  16   16   16     F    9   --   1.10565227E+02  9.59503113E+00  5.96975029E-01  7.47929404E+00
  17   17   17     F    9   --   1.06541654E+02  1.03987319E+01  3.12214044E-01  7.68701523E+00
  18   18   18     F    9   --   9.20634719E+01  9.70053636E+00 -5.28535205E+00  7.72972958E+00
  19   19   19     F    9   --   9.46636163E+01  9.63225720E+00  3.45614891E-01  7.71335644E+00
  20   20   20     F    9   --   8.89641949E+01  9.54026522E+00 -2.85731537E-01  7.68694786E+00
  21   21   21     F    9   --   9.68301701E+01  9.44658748E+00 -9.70717625E-01  7.56533693E+00
  22   22   22     F    9   --   9.46212577E+01  9.68800526E+00 -3.92893982E-01  7.70850665E+00
  23   23   23     F    9   --   8.74468891E+01  9.59700560E+00 -7.44113499E-01  7.69429635E+00
  24   24   24     F    9   --   9.74833356E+01  9.65814269E+00 -2.28843643E-01  7.69344692E+00
  25   25   25     F    9   --   1.00671047E+02  9.54472164E+00  2.81442578E-01  7.68119509E+00
  26   26   26     F    9   --   1.00828800E+02  9.58988411E+00  5.77100524E-02  7.57995094E+00
  27   27   27     F    9   --   1.10712164E+02  9.30217228E+00 -3.11874447E-01  7.46044243E+00
  28   28   28     F    9   --   1.24640243E+02  9.43141620E+00 -7.40824820E-01  7.54071856E+00
  29   29   29     F    9   --   9.69453671E+01  9.69863132E+00  1.03555935E+00  7.64420085E+00
  30   30   30     F    9   --   9.02709381E+01  9.66893364E+00 -3.86892169E-02  7.63382864E+00
  31   31   31     F    9   --   8.99484018E+01  9.68796823E+00 -6.48311702E-01  7.73456126E+00
  32   32   32     F    9   --   9.94971067E+01  9.67539654E+00 -4.22802515E+00  7.71170986E+00
  33   33   33     F    9   --   1.27507407E+02  9.42473218E+00 -3.68911379E-01  7.47686044E+00
  34   34   34     F    9   --   1.10578970E+02  9.39232727E+00  8.07970572E-02  7.53620754E+00
  35   35   35     F    9   --   9.56116468E+01  1.00332638E+01 -2.40240247E-01  7.72345973E+00
  36   36   36     F    9   --   8.67329483E+01  9.79645103E+00  5.88524496E-02  7.73603056E+00
  37   37   37     F    9   --   9.61836742E+01  9.59536846E+00  4.37331980E-04  7.59614763E+00
  38   38   38     F    9   --   9.58374218E+01  9.70803441E+00  4.97934407E-01  7.63113924E+00
  39   39   39     F    9   --   1.04549640E+02  9.56334562E+00 -8.96260390E-02  7.52234344E+00
  40   40   40     F    9   --   1.07212743E+02  9.69248693E+00  8.29462494E-01  7.63227812E+00
  41   41   41     F    9   --   1.09908453E+02  9.60783778E+00 -1.58681222E-01  7.57844639E+00
  42   42   42     F    9   --   8.39861423E+01  9.49467714E+00 -6.19214505E-01  7.60595116E+00
  43   43   43     F    9   --   1.16184188E+02  9.57570198E+00  2.22349967E-01  7.63280561E+00
  44   44   44     F    9   --   1.14367330E+02  9.43565212E+00 -1.78447041E-02  7.56953810E+00
  45   45   45     Ge   32  --   3.79126263E+01  2.75877414E+01 -2.71126462E-01  1.12137535E+01
  46   46   46     Ge   32  --   3.76900728E+01  2.82675157E+01 -9.71708447E-01  1.12019780E+01
  47   47   47     Ge   32  --   3.77843456E+01  2.81240504E+01 -1.61658723E+00  1.12161478E+01
  48   48   48     Ru   44  --   6.41628504E+01  3.95172034E+01  3.40215111E-02  1.34520519E+01
  49   49   49     Ru   44  --   6.42183449E+01  3.97508852E+01  9.10260028E-02  1.34584331E+01
  50   50   50     Ru   44  --   6.36500897E+01  3.97349194E+01  3.13762164E-01  1.34408165E+01
  51   51   51     Hg   80  --   1.22334622E+02  7.37945756E+01 -7.03145643E-01  1.85844984E+01
  52   52   52     Hg   80  --   1.16868358E+02  9.84668299E+01  1.47193168E+00  1.85292933E+01
  53   53   53     Pb   82  --   1.20275521E+02  7.36052914E+01 -1.68913218E+00  1.39657112E+01
  54   54   54     Pb   82  --   1.36416990E+02  8.93388782E+01  5.60738044E+00  1.42651865E+01
  55   55   55     Pb   82  --   8.90008680E+01  7.24432943E+01  8.22444717E-02  1.35042390E+01
  56   56   56     Pb   82  --   8.70255794E+01  7.25926808E+01  1.30431099E+00  1.35268349E+01
  57    --   --    ??   --  --   8.86411694E-01  2.43437044E-04  7.66019778E-03  2.34976033E-04
------------------------------------------------------------------------------------------------
  Sum                            5.47469652E+03  1.10712605E+03 -7.17371995E-12  5.02000002E+02
```

critic2 took 3.8 s, reading the grids included, with 16 threads (Intel(R) Xeon(R) Processor).

Then they were found with those settings in the hybrid HSE06, with no U.

```
       N       E                     dE             d eps       ncg     rms          rms(c)
DAV:   1    -0.320609591364E+03   -0.32061E+03   -0.13054E+01  7656   0.359E+01    0.454E+00
DAV:   2    -0.320674829390E+03   -0.65238E-01   -0.14419E+00  7824   0.637E+00    0.266E+00
DAV:   3    -0.320604889759E+03    0.69940E-01   -0.15357E-01  7904   0.291E+00    0.185E+00
DAV:   4    -0.320576479976E+03    0.28410E-01   -0.45023E-02  5888   0.167E+00    0.132E+00
DAV:   5    -0.320565324514E+03    0.11155E-01   -0.18067E-02  4320   0.101E+00    0.951E-01
DAV:   6    -0.320561019664E+03    0.43049E-02   -0.90288E-03  4152   0.636E-01    0.699E-01
DAV:   7    -0.320559217717E+03    0.18019E-02   -0.33252E-03  3016   0.385E-01    0.519E-01
DAV:   8    -0.320558369322E+03    0.84839E-03   -0.15112E-03  2608   0.266E-01    0.389E-01
DAV:   9    -0.320557955106E+03    0.41422E-03   -0.90827E-04  2352   0.212E-01    0.290E-01
DAV:  10    -0.320557745830E+03    0.20928E-03   -0.67705E-04  2304   0.175E-01    0.218E-01
DAV:  11    -0.320557644481E+03    0.10135E-03   -0.56287E-04  2304   0.153E-01    0.165E-01
DAV:  12    -0.320557597300E+03    0.47180E-04   -0.45473E-04  2304   0.138E-01    0.127E-01
DAV:  13    -0.320557572378E+03    0.24923E-04   -0.33924E-04  2280   0.125E-01    0.977E-02
DAV:  14    -0.320557560463E+03    0.11915E-04   -0.26445E-04  2256   0.108E-01
   1 F= -.32055756E+03 E0= -.32055756E+03  d E =-.427393-107  mag=     8.0000
```

```
* Integrated atomic properties
# Integrable properties 1 to 4
# Id   cp   ncp   Name  Z   mult     Volume            Pop             Lap          electrons
  1    1    1      F    9   --   1.05151699E+02  1.00247973E+01  3.80636039E-01  7.68485023E+00
  2    2    2      F    9   --   9.44166312E+01  9.56773461E+00 -4.77000071E-02  7.65869592E+00
  3    3    3      F    9   --   9.94473200E+01  9.57293290E+00  5.97266880E-01  7.60282092E+00
  4    4    4      F    9   --   1.13018549E+02  9.62503168E+00 -5.13630981E-01  7.70042790E+00
  5    5    5      F    9   --   8.93667885E+01  1.02148947E+01  4.58942147E+00  7.74048202E+00
  6    6    6      F    9   --   1.11475822E+02  9.49541426E+00  5.12263127E-01  7.56706216E+00
  7    7    7      F    9   --   9.96312099E+01  9.45013301E+00  1.38392840E+00  7.61362830E+00
  8    8    8      F    9   --   1.07757507E+02  9.62607978E+00  7.33816320E-02  7.70904477E+00
  9    9    9      F    9   --   9.36356503E+01  9.38564679E+00  6.72665522E-02  7.53528546E+00
  10   10   10     F    9   --   1.15252266E+02  9.51591638E+00 -1.72810125E-01  7.49579174E+00
  11   11   11     F    9   --   1.06243959E+02  9.69881249E+00 -4.49018026E-02  7.73075296E+00
  12   12   12     F    9   --   1.08960025E+02  9.77601923E+00  1.83661437E+00  7.73147284E+00
  13   13   13     F    9   --   1.24284245E+02  9.40376167E+00  1.90402075E-01  7.51159958E+00
  14   14   14     F    9   --   1.04726290E+02  9.43615886E+00 -8.42295152E-01  7.56036152E+00
  15   15   15     F    9   --   9.58021803E+01  1.00679347E+01 -1.34451173E-01  7.74376353E+00
  16   16   16     F    9   --   1.10557815E+02  9.59661189E+00  6.42898110E-01  7.48045855E+00
  17   17   17     F    9   --   1.06951274E+02  1.04109569E+01  3.30777533E-01  7.69927435E+00
  18   18   18     F    9   --   9.23005313E+01  9.70919033E+00 -4.57913432E+00  7.73635182E+00
  19   19   19     F    9   --   9.48330991E+01  9.64105747E+00  4.31258261E-01  7.72044315E+00
  20   20   20     F    9   --   8.89819799E+01  9.54760915E+00 -3.12977889E-01  7.69472493E+00
  21   21   21     F    9   --   9.69516935E+01  9.45584513E+00 -8.73281443E-01  7.57296372E+00
  22   22   22     F    9   --   9.47469453E+01  9.69723822E+00 -2.58292521E-01  7.71574057E+00
  23   23   23     F    9   --   8.76489951E+01  9.60856986E+00 -7.63670911E-01  7.70400623E+00
  24   24   24     F    9   --   9.80208008E+01  9.67102585E+00 -1.57266145E-01  7.70636377E+00
  25   25   25     F    9   --   1.01526481E+02  9.56341597E+00  2.23130095E-01  7.70117897E+00
  26   26   26     F    9   --   1.01127442E+02  9.59938586E+00  1.27016779E-01  7.59135786E+00
  27   27   27     F    9   --   1.10755468E+02  9.30336962E+00 -2.75753311E-01  7.46456160E+00
  28   28   28     F    9   --   1.25241681E+02  9.44070160E+00 -7.44133382E-01  7.55055472E+00
  29   29   29     F    9   --   9.75406286E+01  9.71686352E+00  9.59009683E-01  7.66072359E+00
  30   30   30     F    9   --   9.05482306E+01  9.67896168E+00 -6.73905375E-03  7.64553321E+00
  31   31   31     F    9   --   9.01950930E+01  9.69606569E+00 -7.04783067E-01  7.74119928E+00
  32   32   32     F    9   --   9.97747763E+01  9.68434253E+00 -3.98410709E+00  7.71874225E+00
  33   33   33     F    9   --   1.27772697E+02  9.42634373E+00 -3.68079847E-01  7.48143870E+00
  34   34   34     F    9   --   1.10929601E+02  9.40339450E+00  1.21184576E-01  7.54861584E+00
  35   35   35     F    9   --   9.58406449E+01  1.00408095E+01 -2.01998017E-01  7.73087384E+00
  36   36   36     F    9   --   8.71284492E+01  9.80919124E+00  1.29336882E-01  7.74690100E+00
  37   37   37     F    9   --   9.62560941E+01  9.60395741E+00  5.80661080E-02  7.60605419E+00
  38   38   38     F    9   --   9.63608131E+01  9.72109748E+00  4.53875778E-01  7.64309328E+00
  39   39   39     F    9   --   1.04757539E+02  9.56966150E+00 -3.32101300E-02  7.52971924E+00
  40   40   40     F    9   --   1.07949302E+02  9.71247599E+00  8.89899546E-01  7.65365083E+00
  41   41   41     F    9   --   1.10335614E+02  9.61711744E+00 -1.70727039E-01  7.58770356E+00
  42   42   42     F    9   --   8.42033377E+01  9.50331940E+00 -6.40886919E-01  7.61533865E+00
  43   43   43     F    9   --   1.16983244E+02  9.59610930E+00  2.11072386E-01  7.65448731E+00
  44   44   44     F    9   --   1.14934265E+02  9.44774102E+00 -4.37077874E-02  7.58172461E+00
  45   45   45     Ge   32  --   3.75295370E+01  2.75667057E+01 -2.81116459E-01  1.11924800E+01
  46   46   46     Ge   32  --   3.73132341E+01  2.82475373E+01 -9.76822553E-01  1.11812858E+01
  47   47   47     Ge   32  --   3.73979070E+01  2.81032531E+01 -1.56442652E+00  1.11946215E+01
  48   48   48     Ru   44  --   6.41214030E+01  3.94872507E+01  4.16622071E-02  1.34217741E+01
  49   49   49     Ru   44  --   6.41896540E+01  3.97227736E+01  4.90749360E-02  1.34312710E+01
  50   50   50     Ru   44  --   6.36241943E+01  3.97059615E+01  3.01637311E-01  1.34123320E+01
  51   51   51     Hg   80  --   1.20472193E+02  7.37449758E+01 -7.17012067E-01  1.85365286E+01
  52   52   52     Hg   80  --   1.15301485E+02  9.84247661E+01  1.03581838E+00  1.84854513E+01
  53   53   53     Pb   82  --   1.17536188E+02  7.35504633E+01 -1.59843564E+00  1.39134803E+01
  54   54   54     Pb   82  --   1.34288243E+02  8.93069065E+01  4.21417859E+00  1.42316212E+01
  55   55   55     Pb   82  --   8.67358596E+01  7.23902417E+01  5.97728575E-02  1.34517360E+01
  56   56   56     Pb   82  --   8.49640513E+01  7.25417804E+01  1.09473512E+00  1.34773671E+01
  57    --   --    ??   --  --   8.97893222E-01  2.35021608E-04  6.76566374E-03  2.33918063E-04
------------------------------------------------------------------------------------------------
  Sum                            5.47469652E+03  1.10712655E+03 -3.62442281E-12  5.02000002E+02
```

The error bar is the root of the sum of the squares of the two changes in each element's mean. It covers the settings and the choice between these two functionals, and not the choice of how to divide space.

| Element | First run (e) | Lighter settings (e) | HSE06 (e) | ± |
| --- | --- | --- | --- | --- |
| Hg | +1.440 | +1.443 | +1.489 | 0.046 |
| Ge | +2.791 | +2.789 | +2.811 | 0.021 |
| Ru | +2.558 | +2.550 | +2.578 | 0.030 |
| Pb | +2.184 | +2.185 | +2.231 | 0.047 |
| F | -0.629 | -0.628 | -0.638 | 0.010 |

Hirshfeld's rule divides space otherwise. It shares the density at each point among the atoms in proportion to their free, neutral densities, and usually gives smaller charges. Here it was applied to the smooth valence density of the first run.

```
* Integrated atomic properties
# Integrable properties 1 to 4
# Id   cp   ncp   Name  Z   mult     Volume            Pop             Lap          electrons
  1    1    1      F    9   --   7.15355429E+01  9.13637136E+00 -1.92395744E+00  7.20853252E+00
  2    2    2      F    9   --   6.85633887E+01  9.09415786E+00 -2.00433493E+00  7.16734785E+00
  3    3    3      F    9   --   7.33462764E+01  9.44177649E+00 -1.64259993E+00  7.20939995E+00
  4    4    4      F    9   --   8.35057149E+01  9.15806502E+00 -1.76656693E+00  7.21989789E+00
  5    5    5      F    9   --   6.36535306E+01  9.17282388E+00 -2.03839292E+00  7.21197867E+00
  6    6    6      F    9   --   8.18611330E+01  9.17279312E+00 -1.50841131E+00  7.20340887E+00
  7    7    7      F    9   --   7.26557565E+01  9.23634090E+00 -1.56387987E+00  7.22858924E+00
  8    8    8      F    9   --   7.65678881E+01  9.17613951E+00 -1.82781922E+00  7.21949694E+00
  9    9    9      F    9   --   7.24539196E+01  9.14899585E+00 -1.53592757E+00  7.17265970E+00
  10   10   10     F    9   --   9.06481377E+01  9.13822609E+00 -1.26698711E+00  7.18314484E+00
  11   11   11     F    9   --   7.35115343E+01  9.26392913E+00 -1.97157466E+00  7.21837229E+00
  12   12   12     F    9   --   7.42510874E+01  9.20362170E+00 -1.99401066E+00  7.21517042E+00
  13   13   13     F    9   --   9.44618423E+01  9.19738263E+00 -1.27071542E+00  7.19530981E+00
  14   14   14     F    9   --   8.20494992E+01  9.12820693E+00 -1.41796996E+00  7.20647052E+00
  15   15   15     F    9   --   6.71363744E+01  9.11732536E+00 -2.26003334E+00  7.16715981E+00
  16   16   16     F    9   --   8.72591902E+01  9.17370297E+00 -1.25291332E+00  7.17370300E+00
  17   17   17     F    9   --   7.73669687E+01  9.19741756E+00 -1.83188273E+00  7.20914969E+00
  18   18   18     F    9   --   6.51075039E+01  9.30215789E+00 -2.01080177E+00  7.22022832E+00
  19   19   19     F    9   --   6.82741136E+01  9.14923160E+00 -1.88031797E+00  7.22499149E+00
  20   20   20     F    9   --   6.53306904E+01  9.14860896E+00 -2.07557040E+00  7.18295052E+00
  21   21   21     F    9   --   7.37261139E+01  9.17874077E+00 -1.60794051E+00  7.18921953E+00
  22   22   22     F    9   --   6.79107387E+01  9.16427174E+00 -1.93680601E+00  7.21285569E+00
  23   23   23     F    9   --   6.43135245E+01  9.17047917E+00 -1.91074227E+00  7.20427644E+00
  24   24   24     F    9   --   6.74812070E+01  9.22376470E+00 -1.99391372E+00  7.21375774E+00
  25   25   25     F    9   --   7.00316791E+01  9.18873546E+00 -1.87621497E+00  7.23233675E+00
  26   26   26     F    9   --   7.44703705E+01  9.31209203E+00 -1.60509348E+00  7.20083738E+00
  27   27   27     F    9   --   8.54225455E+01  9.13325907E+00 -1.28864198E+00  7.15152534E+00
  28   28   28     F    9   --   9.27262317E+01  9.15651347E+00 -1.34604806E+00  7.19368314E+00
  29   29   29     F    9   --   6.98817913E+01  9.15941699E+00 -1.76019456E+00  7.21671296E+00
  30   30   30     F    9   --   6.50851601E+01  9.21019639E+00 -1.83168007E+00  7.21142954E+00
  31   31   31     F    9   --   6.33931196E+01  9.16265875E+00 -2.10163704E+00  7.20634570E+00
  32   32   32     F    9   --   7.25397625E+01  9.18955259E+00 -1.84912476E+00  7.22246013E+00
  33   33   33     F    9   --   9.98125996E+01  9.21059207E+00 -1.25571260E+00  7.17397580E+00
  34   34   34     F    9   --   8.60126556E+01  9.16877677E+00 -1.32733329E+00  7.19814295E+00
  35   35   35     F    9   --   6.76309441E+01  9.18560517E+00 -2.08766386E+00  7.19520285E+00
  36   36   36     F    9   --   6.24124861E+01  9.14287359E+00 -2.03600558E+00  7.22166752E+00
  37   37   37     F    9   --   7.05765127E+01  9.19693146E+00 -1.77374011E+00  7.18178673E+00
  38   38   38     F    9   --   6.86361642E+01  9.19958520E+00 -1.82416022E+00  7.19370835E+00
  39   39   39     F    9   --   8.12667355E+01  9.13712335E+00 -1.35672664E+00  7.19786389E+00
  40   40   40     F    9   --   7.78123647E+01  9.18832099E+00 -1.69617690E+00  7.21616495E+00
  41   41   41     F    9   --   7.84099022E+01  9.16037118E+00 -1.70484153E+00  7.17844917E+00
  42   42   42     F    9   --   6.24589819E+01  9.18544688E+00 -1.83209550E+00  7.17968015E+00
  43   43   43     F    9   --   8.14520124E+01  9.23300348E+00 -1.60023002E+00  7.24597378E+00
  44   44   44     F    9   --   8.62693570E+01  9.20907479E+00 -1.40816708E+00  7.21373120E+00
  45   45   45     Ge   32  --   1.48399036E+02  3.01370809E+01  7.96107808E+00  1.33355504E+01
  46   46   46     Ge   32  --   1.45587486E+02  3.08890497E+01  8.00098902E+00  1.33269010E+01
  47   47   47     Ge   32  --   1.31852316E+02  3.08208795E+01  7.87446057E+00  1.33386299E+01
  48   48   48     Ru   44  --   1.71544582E+02  4.13736790E+01  6.81696512E+00  1.51139863E+01
  49   49   49     Ru   44  --   1.79640813E+02  4.48961153E+01  6.82668742E+00  1.51260888E+01
  50   50   50     Ru   44  --   1.67449703E+02  4.72906646E+01  6.83792573E+00  1.51163463E+01
  51   51   51     Hg   80  --   1.77913822E+02  7.34913605E+01  3.21228683E+00  1.93227578E+01
  52   52   52     Hg   80  --   1.71116627E+02  7.68355460E+01  3.37146686E+00  1.92900013E+01
  53   53   53     Pb   82  --   2.38604945E+02  1.12297533E+02  5.82758533E+00  1.53100082E+01
  54   54   54     Pb   82  --   2.33290191E+02  8.25165933E+01  4.97117511E+00  1.53248655E+01
  55   55   55     Pb   82  --   2.08551671E+02  8.85740066E+01  7.13895186E+00  1.52308849E+01
  56   56   56     Pb   82  --   2.01472278E+02  8.05650540E+01  7.21598627E+00  1.52742411E+01
------------------------------------------------------------------------------------------------
  Sum                            5.47469652E+03  1.14391222E+03 -6.75082212E-10  5.02000011E+02
```

critic2 took 17.8 s, reading the grids included, with 16 threads (AMD EPYC).

| Element | Valence | Mean N | Hirshfeld charge (e) | Bader charge (e) |
| --- | --- | --- | --- | --- |
| Hg | 20 | 19.306 | +0.694 | +1.440 |
| Ge | 14 | 13.334 | +0.666 | +2.791 |
| Ru | 16 | 15.119 | +0.881 | +2.558 |
| Pb | 16 | 15.285 | +0.715 | +2.184 |
| F | 7 | 7.202 | -0.202 | -0.629 |

The nominal charges are oxidation states that were assumed with the composition, and not calculated, so they need not be this structure's. Against them the mean Bader charges are Hg +1.44 for +2 (72%), Ge +2.79 for +4 (70%), Ru +2.56 for +4 (64%), Pb +2.18 for +4 (55%) and F -0.63 for -1 (63%).

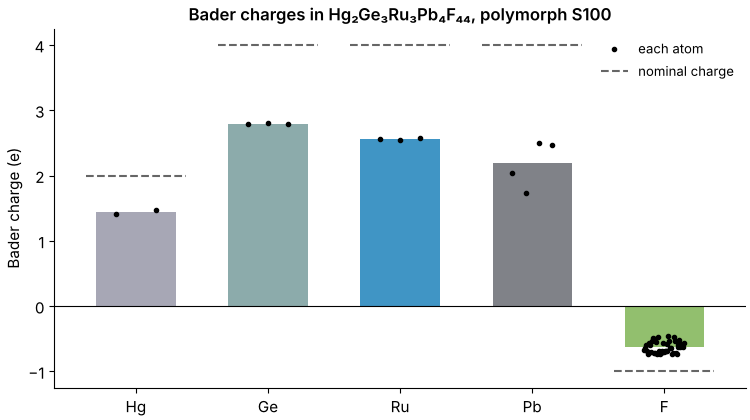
The Bader charge of each atom (dots) and each element's mean (bars), with the assumed nominal charges (dashed).

Neighbours are pairs with no third atom in the sphere that they span, and within 1.2 times either atom's nearest distance, with each distance scaled by the two covalent radii. A contact with under a fifth of the density of the densest one between the same elements is left out, as is one whose line dips twice. Along each pair's straight line the density of all electrons was interpolated, and its least value found. That lies close to the bond critical point of an unbent bond. It is low where closed shells touch, and higher where electrons are shared. Its place divides the distance into two radii.

| Pair | Distance (Å) | In the cell | Least density (e/Å³) | First radius (Å) | Second radius (Å) |
| --- | --- | --- | --- | --- | --- |
| Ru2–F27 | 1.807 | 1 | 1.224 | 0.96 | 0.85 |
| Ru1–F16 | 1.822 | 1 | 1.172 | 0.97 | 0.86 |
| Ru2–F10 | 1.824 | 1 | 1.165 | 0.97 | 0.86 |
| Ru3–F33 | 1.825 | 1 | 1.164 | 0.97 | 0.86 |
| Ru2–F13 | 1.833 | 1 | 1.134 | 0.97 | 0.86 |
| Ru1–F9 | 1.841 | 1 | 1.097 | 0.96 | 0.88 |
| Ru3–F39 | 1.843 | 1 | 1.101 | 0.98 | 0.87 |
| Ru1–F6 | 1.864 | 1 | 1.033 | 0.97 | 0.89 |
| Ru2–F14 | 1.872 | 1 | 1.017 | 0.97 | 0.90 |
| Ru1–F21 | 1.874 | 1 | 0.993 | 0.97 | 0.90 |
| Ru1–F41 | 1.885 | 1 | 0.968 | 0.98 | 0.90 |
| Ru3–F42 | 1.886 | 1 | 0.957 | 0.98 | 0.91 |
| Ru3–F26 | 1.887 | 1 | 0.969 | 0.98 | 0.91 |
| Ru3–F3 | 1.887 | 1 | 0.969 | 0.98 | 0.91 |
| Ru3–F37 | 1.890 | 1 | 0.935 | 0.98 | 0.91 |
| Ru2–F30 | 1.908 | 1 | 0.895 | 0.99 | 0.92 |
| Ru1–F2 | 1.960 | 1 | 0.758 | 1.02 | 0.94 |
| Ru2–F20 | 2.001 | 1 | 0.663 | 1.04 | 0.96 |
| Ge3–F32 | 1.753 | 1 | 0.992 | 0.84 | 0.91 |
| Ge1–F19 | 1.761 | 1 | 0.957 | 0.85 | 0.92 |
| Ge1–F11 | 1.765 | 1 | 0.951 | 0.85 | 0.92 |
| Ge2–F18 | 1.767 | 1 | 0.943 | 0.85 | 0.92 |
| Ge2–F12 | 1.768 | 1 | 0.942 | 0.85 | 0.92 |
| Ge3–F5 | 1.772 | 1 | 0.930 | 0.85 | 0.92 |
| Ge2–F8 | 1.776 | 1 | 0.930 | 0.85 | 0.92 |
| Ge1–F4 | 1.782 | 1 | 0.925 | 0.86 | 0.93 |
| Ge3–F23 | 1.783 | 1 | 0.913 | 0.86 | 0.93 |
| Ge3–F35 | 1.786 | 1 | 0.887 | 0.86 | 0.93 |
| Ge2–F22 | 1.788 | 1 | 0.886 | 0.86 | 0.93 |
| Ge1–F17 | 1.802 | 1 | 0.877 | 0.86 | 0.94 |
| Ge2–F31 | 1.813 | 1 | 0.821 | 0.87 | 0.94 |
| Ge3–F36 | 1.833 | 1 | 0.808 | 0.88 | 0.95 |
| Ge1–F15 | 1.878 | 1 | 0.699 | 0.90 | 0.98 |
| Ge1–F20 | 1.900 | 1 | 0.644 | 0.91 | 0.99 |
| Ge3–F15 | 1.958 | 1 | 0.569 | 0.94 | 1.02 |
| Ge2–F2 | 1.967 | 1 | 0.544 | 0.94 | 1.02 |
| Pb4–F34 | 1.965 | 1 | 0.919 | 1.06 | 0.90 |
| Pb3–F28 | 1.969 | 1 | 0.910 | 1.06 | 0.91 |
| Pb4–F44 | 1.976 | 1 | 0.892 | 1.07 | 0.91 |
| Pb3–F38 | 2.017 | 1 | 0.797 | 1.09 | 0.93 |
| Pb3–F29 | 2.122 | 1 | 0.608 | 1.15 | 0.98 |
| Pb4–F40 | 2.133 | 1 | 0.595 | 1.15 | 0.98 |
| Pb3–F1 | 2.151 | 1 | 0.563 | 1.16 | 0.99 |
| Pb3–F24 | 2.164 | 1 | 0.537 | 1.17 | 1.00 |
| Pb1–F7 | 2.170 | 1 | 0.559 | 1.17 | 1.00 |
| Pb4–F24 | 2.175 | 1 | 0.522 | 1.17 | 1.00 |
| Pb1–F43 | 2.178 | 1 | 0.540 | 1.18 | 1.00 |
| Pb4–F25 | 2.199 | 1 | 0.497 | 1.19 | 1.01 |
| Pb1–F1 | 2.223 | 1 | 0.466 | 1.20 | 1.02 |
| Pb1–F25 | 2.252 | 1 | 0.448 | 1.22 | 1.04 |
| Pb4–F35 | 2.321 | 1 | 0.353 | 1.25 | 1.07 |
| Pb3–F31 | 2.357 | 1 | 0.321 | 1.27 | 1.08 |
| Pb1–F30 | 2.404 | 1 | 0.288 | 1.30 | 1.11 |
| Pb2–F38 | 2.459 | 1 | 0.263 | 1.33 | 1.13 |
| Pb2–F18 | 2.466 | 1 | 0.254 | 1.33 | 1.13 |
| Pb2–F12 | 2.477 | 1 | 0.251 | 1.34 | 1.14 |
| Pb1–F41 | 2.483 | 1 | 0.257 | 1.34 | 1.14 |
| Pb2–F5 | 2.496 | 1 | 0.241 | 1.35 | 1.15 |
| Pb2–F11 | 2.518 | 1 | 0.226 | 1.36 | 1.16 |
| Pb2–F36 | 2.624 | 1 | 0.192 | 1.42 | 1.21 |
| Hg1–F40 | 2.168 | 1 | 0.522 | 1.17 | 1.00 |
| Hg2–F29 | 2.172 | 1 | 0.512 | 1.17 | 1.00 |
| Hg2–F22 | 2.261 | 1 | 0.394 | 1.22 | 1.04 |
| Hg1–F43 | 2.269 | 1 | 0.408 | 1.23 | 1.04 |
| Hg1–F17 | 2.319 | 1 | 0.363 | 1.25 | 1.07 |
| Hg2–F23 | 2.324 | 1 | 0.357 | 1.25 | 1.07 |
| Hg2–F21 | 2.352 | 1 | 0.318 | 1.27 | 1.08 |
| Hg2–F8 | 2.411 | 1 | 0.287 | 1.30 | 1.11 |
| Hg1–F4 | 2.436 | 1 | 0.279 | 1.32 | 1.12 |
| Hg1–F7 | 2.449 | 1 | 0.266 | 1.32 | 1.13 |
| Hg2–F19 | 2.449 | 1 | 0.248 | 1.32 | 1.13 |
| Hg1–F9 | 2.495 | 1 | 0.221 | 1.37 | 1.12 |
| Hg2–F36 | 2.535 | 1 | 0.217 | 1.37 | 1.17 |

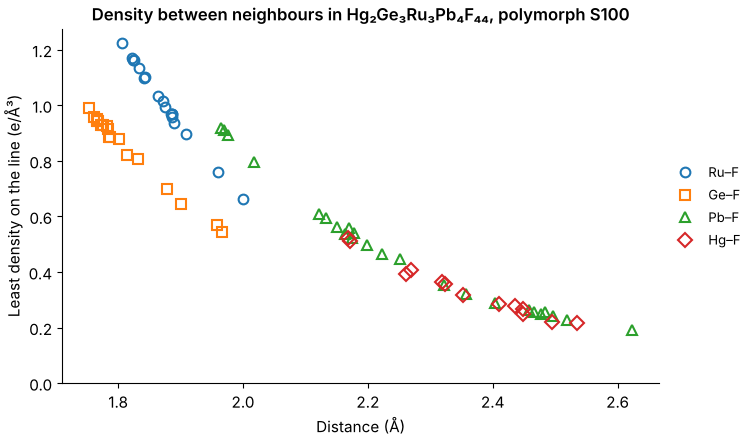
The least electron density on the straight line between each pair of neighbours, against their distance.

This is the density in e/Å³ along the densest contact of each pair of elements, against the share of the way from the first atom to the second.

| Share | Ru–F, 1.81 Å | Ge–F, 1.75 Å | Pb–F, 1.97 Å | Hg–F, 2.17 Å |
| --- | --- | --- | --- | --- |
| 0.15 | 55 | 63 | 82.1 | 55.3 |
| 0.20 | 15.6 | 30.2 | 27.6 | 19.8 |
| 0.25 | 9.3 | 12.6 | 14.9 | 10.5 |
| 0.30 | 6.24 | 5.24 | 7.99 | 5.42 |
| 0.35 | 3.88 | 2.41 | 4.15 | 2.75 |
| 0.40 | 2.38 | 1.37 | 2.24 | 1.44 |
| 0.45 | 1.59 | 1.03 | 1.35 | 0.831 |
| 0.50 | 1.26 | 1.01 | 0.992 | 0.576 |
| 0.55 | 1.25 | 1.19 | 0.923 | 0.525 |
| 0.60 | 1.51 | 1.56 | 1.08 | 0.637 |
| 0.65 | 2.05 | 2.19 | 1.48 | 0.954 |
| 0.70 | 2.99 | 3.22 | 2.22 | 1.59 |
| 0.75 | 4.5 | 4.83 | 3.5 | 2.78 |
| 0.80 | 6.75 | 7.15 | 5.56 | 4.9 |
| 0.85 | 9.7 | 10.2 | 8.43 | 8.25 |

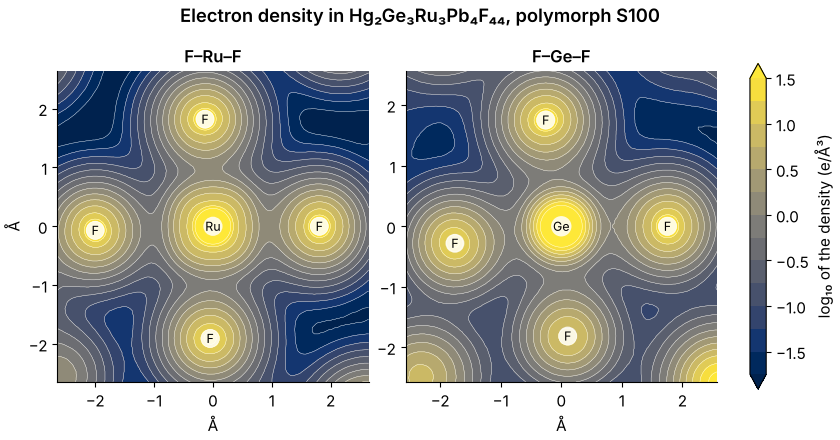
The density of all electrons in planes through F–Ru–F and F–Ge–F, with contours a quarter of a decade apart. Atoms within 0.35 Å of a plane are labelled.

The electron localisation function, ELF, is near 1 where electrons pair, 0.5 in a uniform gas, and near 0 between closed shells. It was found from the smooth valence orbitals, as the mean of the two spins', on a grid of 48×50×80 points, so it is only qualitative near a nucleus, and means nothing inside the cores. These are its values along the same lines.

| Share | Ru–F | Ge–F | Pb–F | Hg–F |
| --- | --- | --- | --- | --- |
| 0.25 | 0.66 | 0.03 | 0.24 | 0.59 |
| 0.30 | 0.64 | 0.08 | 0.14 | 0.55 |
| 0.35 | 0.55 | 0.14 | 0.17 | 0.46 |
| 0.40 | 0.41 | 0.20 | 0.25 | 0.34 |
| 0.45 | 0.27 | 0.27 | 0.33 | 0.21 |
| 0.50 | 0.23 | 0.39 | 0.34 | 0.12 |
| 0.55 | 0.35 | 0.56 | 0.37 | 0.15 |
| 0.60 | 0.56 | 0.71 | 0.49 | 0.33 |
| 0.65 | 0.73 | 0.79 | 0.65 | 0.58 |
| 0.70 | 0.78 | 0.79 | 0.73 | 0.78 |
| 0.75 | 0.75 | 0.75 | 0.73 | 0.82 |

| Pair | Mean ELF where the density is least |
| --- | --- |
| Ru–F | 0.22 |
| Ge–F | 0.29 |
| Pb–F | 0.17 |
| Hg–F | 0.09 |

Its maxima above 0.6 that lie over 0.45 Å from every nucleus mark bonding pairs, lone pairs, or the closed outer shell of an anion or a cation. One this close to a heavy atom can lie inside its core. In a void with almost no density the function is unreliable. Those over 0.5 Å beyond the nearest atom's covalent radius aren't listed. This is the highest beside each site.

| Nearest site | ELF | Fractional position | Distance (Å) | Next nearest | Its distance (Å) |
| --- | --- | --- | --- | --- | --- |
| F28 | 0.87 | 0.500 0.200 0.238 | 0.53 | Pb3 | 2.16 |
| F34 | 0.86 | 0.562 0.940 0.188 | 0.57 | Pb4 | 2.10 |
| F2 | 0.86 | 0.125 0.200 0.738 | 0.57 | Ru1 | 2.16 |
| F15 | 0.86 | 0.729 0.760 0.650 | 0.54 | Ge1 | 2.12 |
| F44 | 0.86 | 0.917 0.560 0.325 | 0.55 | Pb4 | 2.17 |
| F17 | 0.86 | 0.458 0.700 0.825 | 0.57 | Ge1 | 2.05 |
| F8 | 0.86 | 0.417 0.240 0.650 | 0.52 | Ge2 | 1.98 |
| F20 | 0.86 | 0.500 0.340 0.775 | 0.57 | Ge1 | 2.12 |
| F40 | 0.86 | 0.812 0.500 0.125 | 0.54 | Pb4 | 2.23 |
| F38 | 0.86 | 0.167 0.620 0.350 | 0.55 | F42 | 2.25 |
| F4 | 0.86 | 0.833 0.460 0.775 | 0.55 | Ge1 | 1.97 |
| F7 | 0.86 | 0.479 0.840 0.012 | 0.59 | F10 | 2.32 |
| F29 | 0.86 | 0.542 0.440 0.438 | 0.54 | F5 | 2.18 |
| F35 | 0.86 | 0.604 0.860 0.350 | 0.55 | Ge3 | 1.95 |
| F22 | 0.86 | 0.958 0.300 0.512 | 0.56 | Ge2 | 2.03 |
| F9 | 0.86 | 0.792 0.920 0.888 | 0.57 | Ru1 | 2.02 |
| F1 | 0.86 | 0.167 0.500 0.162 | 0.53 | F37 | 2.30 |
| F41 | 0.86 | 0.167 0.980 0.900 | 0.56 | Ru1 | 2.08 |
| F32 | 0.86 | 0.812 0.560 0.500 | 0.55 | Ge3 | 2.00 |
| F21 | 0.86 | 0.729 0.120 0.712 | 0.53 | Ru1 | 2.13 |
| F25 | 0.86 | 0.938 0.860 0.100 | 0.55 | Pb4 | 2.36 |
| F23 | 0.86 | 0.500 0.000 0.462 | 0.51 | Ge3 | 2.00 |
| F27 | 0.86 | 0.417 0.200 0.088 | 0.54 | Ru2 | 2.05 |
| F37 | 0.86 | 0.146 0.280 0.225 | 0.53 | Ru3 | 2.09 |
| F5 | 0.86 | 0.500 0.640 0.462 | 0.54 | Ge3 | 2.03 |
| F11 | 0.86 | 0.333 0.580 0.700 | 0.55 | Ge1 | 2.00 |
| F12 | 0.86 | 0.208 0.420 0.625 | 0.53 | Ge2 | 1.94 |
| F43 | 0.86 | 0.083 0.540 0.938 | 0.58 | F30 | 2.30 |
| F31 | 0.86 | 0.271 0.200 0.425 | 0.53 | Ge2 | 2.06 |
| F42 | 0.86 | 0.000 0.800 0.312 | 0.54 | Ru3 | 2.15 |
| F33 | 0.86 | 0.875 0.180 0.162 | 0.57 | Ru3 | 2.09 |
| F18 | 0.86 | 0.292 0.960 0.588 | 0.56 | Ge2 | 2.02 |
| F24 | 0.86 | 0.479 0.680 0.275 | 0.55 | Pb4 | 2.27 |
| F19 | 0.86 | 0.729 0.440 0.625 | 0.52 | Ge1 | 1.96 |
| F26 | 0.86 | 0.292 0.900 0.188 | 0.52 | Ru3 | 2.16 |
| F10 | 0.86 | 0.583 0.040 0.925 | 0.56 | Ru2 | 2.07 |
| F14 | 0.86 | 0.729 0.260 0.975 | 0.53 | F16 | 2.12 |
| F39 | 0.86 | 0.854 0.160 0.325 | 0.53 | Ru3 | 2.07 |
| F36 | 0.86 | 0.875 0.940 0.475 | 0.55 | Ge3 | 2.05 |
| F13 | 0.86 | 0.188 0.340 0.888 | 0.55 | Ru2 | 2.05 |
| F16 | 0.86 | 0.958 0.200 0.875 | 0.55 | Ru1 | 2.09 |
| F3 | 0.86 | 0.292 0.920 0.362 | 0.52 | Ru3 | 2.18 |
| F6 | 0.85 | 0.083 0.780 0.738 | 0.52 | Ru1 | 2.09 |
| F30 | 0.85 | 0.438 0.520 0.988 | 0.54 | Ru2 | 2.18 |
| Ru2 | 0.79 | 0.417 0.220 0.938 | 0.54 | F10 | 1.51 |
| Ru3 | 0.79 | 0.042 0.100 0.250 | 0.51 | F33 | 1.54 |
| Ru1 | 0.79 | 0.000 0.940 0.800 | 0.53 | F6 | 1.56 |
| Hg2 | 0.61 | 0.667 0.240 0.500 | 0.52 | F29 | 1.66 |
| Hg1 | 0.60 | 0.792 0.640 0.950 | 0.52 | F43 | 1.86 |

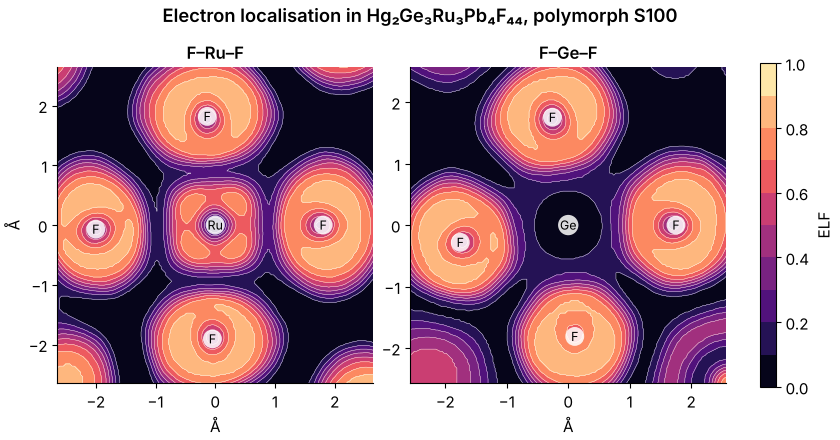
The electron localisation function of the valence electrons in planes through F–Ru–F and F–Ge–F. Atoms within 0.35 Å of a plane are labelled, and values inside their cores mean nothing. Any specks or ragged edges where the density is low are numerical noise.

VASP averages an electron's electrostatic energy in the smooth density over a small sphere round each nucleus. Between atoms of one element, a lower energy tends to bind the core electrons more tightly. It isn't a core level, which also feels exchange and correlation, and the true shape of the atom's own shells inside its sphere. So calculated core levels can split by more or less. These are VASP's values in eV, with the atoms in order of atomic number.

```
 average (electrostatic) potential at core
       1-121.6651       2-122.8367       3-121.7238       4-121.6023       5-121.6437
       6-122.0580       7-121.0179       8-121.6211       9-122.6305      10-121.8836
      11-121.6077      12-121.6339      13-121.6677      14-121.6656      15-122.6011
      16-122.0855      17-121.8083      18-121.6468      19-121.5761      20-122.6454
      21-122.5389      22-121.7935      23-121.7837      24-121.4937      25-121.3308
      26-121.7853      27-122.1274      28-121.1402      29-121.4267      30-122.0881
      31-122.0025      32-121.3771      33-121.7314      34-120.8614      35-121.7941
      36-121.8485      37-122.2863      38-121.7788      39-121.7360      40-121.2073
      41-122.6119      42-122.3718      43-120.9159      44-120.8690      45 -39.8669
      46 -39.8216      47 -39.7066      48-107.7575      49-107.2578      50-107.3324
      51 -99.1700      52 -99.2378      53 -60.3949      54 -60.1686      55 -60.8811
      56 -60.4932
```

| Site | Energy at the core (eV) | Below the element's mean (eV) | Madelung potential of the Bader charges (V) | Of the nominal charges (V) |
| --- | --- | --- | --- | --- |
| Hg1 | -99.170 | -0.03 | -13.15 | -21.85 |
| Hg2 | -99.238 | +0.03 | -13.84 | -18.16 |
| Ge1 | -39.867 | +0.07 | -27.02 | -38.07 |
| Ge2 | -39.822 | +0.02 | -27.74 | -37.20 |
| Ge3 | -39.707 | -0.09 | -27.02 | -34.89 |
| Ru1 | -107.757 | +0.31 | -23.51 | -40.06 |
| Ru2 | -107.258 | -0.19 | -23.97 | -42.97 |
| Ru3 | -107.332 | -0.12 | -24.16 | -39.62 |
| Pb1 | -60.395 | -0.09 | -17.46 | -33.35 |
| Pb2 | -60.169 | -0.32 | -14.72 | -25.59 |
| Pb3 | -60.881 | +0.40 | -22.08 | -34.06 |
| Pb4 | -60.493 | +0.01 | -21.95 | -35.60 |
| F1 | -121.665 | -0.12 | +8.40 | +14.01 |
| F2 | -122.837 | +1.05 | +10.69 | +15.54 |
| F3 | -121.724 | -0.06 | +7.90 | +16.02 |
| F4 | -121.602 | -0.18 | +9.57 | +12.41 |
| F5 | -121.644 | -0.14 | +10.67 | +20.39 |
| F6 | -122.058 | +0.27 | +7.76 | +14.67 |
| F7 | -121.018 | -0.77 | +6.12 | +9.01 |
| F8 | -121.621 | -0.16 | +9.68 | +14.70 |
| F9 | -122.630 | +0.85 | +7.77 | +10.31 |
| F10 | -121.884 | +0.10 | +5.98 | +6.80 |
| F11 | -121.608 | -0.18 | +10.24 | +18.24 |
| F12 | -121.634 | -0.15 | +10.08 | +18.63 |
| F13 | -121.668 | -0.12 | +6.07 | +7.63 |
| F14 | -121.666 | -0.12 | +6.71 | +6.75 |
| F15 | -122.601 | +0.82 | +12.69 | +20.03 |
| F16 | -122.085 | +0.30 | +6.04 | +7.33 |
| F17 | -121.808 | +0.02 | +9.79 | +12.95 |
| F18 | -121.647 | -0.14 | +10.64 | +19.23 |
| F19 | -121.576 | -0.21 | +10.11 | +15.63 |
| F20 | -122.645 | +0.86 | +11.46 | +14.80 |
| F21 | -122.539 | +0.75 | +8.23 | +12.48 |
| F22 | -121.793 | +0.01 | +10.02 | +15.89 |
| F23 | -121.784 | 0.00 | +10.26 | +17.27 |
| F24 | -121.494 | -0.29 | +9.15 | +15.03 |
| F25 | -121.331 | -0.45 | +8.74 | +12.76 |
| F26 | -121.785 | 0.00 | +7.67 | +11.68 |
| F27 | -122.127 | +0.34 | +5.71 | +6.79 |
| F28 | -121.140 | -0.64 | +5.32 | +8.01 |
| F29 | -121.427 | -0.36 | +7.69 | +13.81 |
| F30 | -122.088 | +0.30 | +9.23 | +12.83 |
| F31 | -122.002 | +0.22 | +11.15 | +18.18 |
| F32 | -121.377 | -0.41 | +10.02 | +18.76 |
| F33 | -121.731 | -0.05 | +5.62 | +7.34 |
| F34 | -120.861 | -0.92 | +4.86 | +6.69 |
| F35 | -121.794 | +0.01 | +10.99 | +17.50 |
| F36 | -121.849 | +0.06 | +11.17 | +19.49 |
| F37 | -122.286 | +0.50 | +8.46 | +12.44 |
| F38 | -121.779 | -0.01 | +7.85 | +17.39 |
| F39 | -121.736 | -0.05 | +6.70 | +11.66 |
| F40 | -121.207 | -0.58 | +7.13 | +9.29 |
| F41 | -122.612 | +0.83 | +8.58 | +12.47 |
| F42 | -122.372 | +0.59 | +9.48 | +16.12 |
| F43 | -120.916 | -0.87 | +6.41 | +9.23 |
| F44 | -120.869 | -0.92 | +5.76 | +11.02 |

The Madelung potentials are Ewald sums over point charges at the other nuclei. A higher one binds electrons more tightly, but it leaves out the atom's own charge and the shapes of its neighbours, so it need not follow small shifts. Their energy, E = ½ Σ qV, is -7.70 eV per atom with the Bader charges and -18.88 with the nominal ones.

## Thermal expansion and heat capacity of polymorph S100

The phonons here are calculated in the learned interatomic potential that was used for the structure search.

A harmonic crystal doesn't expand. A real one does because its frequencies change with strain, so that straining it can lower the phonons' free energy at the cost of some elastic energy. Two routes are taken. The first expands to first order about the static structure, which gives every direction. The second finds the least of the free energy over several volumes, which also gives the bulk modulus against temperature, but it keeps the static shape of the cell at each volume. Neither includes the change of frequency that the phonons' own amplitudes bring.

### Polymorph S100

The structure (P1, 56 atoms) was taken from DFT and relaxed again in the learned potential, since phonons need a structure at rest in the forces that are used. Its volume went from 14.487 to 14.501 Å³ per atom, a change of 0.1%, and the furthest that an atom moved within the cell was 0.988 Å. The conventional cell is then a = 7.861, b = 7.935 and c = 13.381 Å, with α = 80.2°, β = 88.6° and γ = 80.9°.

The force constants come from moving each of the 56 atoms of the primitive cell by ±0.02 Å along three axes, in a supercell of 448 atoms whose shortest repeat is 18.9 Å. On a mesh of 8×8×4 wave vectors, which avoids Γ, the frequencies reach 22.67 THz and average 8.79 THz. As interpolated, the lowest is imaginary, at 0.18i THz, and the 0.03% of the modes that are imaginary or under 0.1 THz are left out of every sum.

The softest interpolated modes were calculated again in supercells that hold their wave vectors, which are given in the conventional cell's reciprocal axes.

| q | Atoms in the supercell | Lowest mode as interpolated (THz) | Calculated directly (THz) |
| --- | --- | --- | --- |
| (−1/12, 1/12, 1/6) | 672 | 0.18i | 0.24 |
| (0, 1/8, 1/8) | 448 | 0.15i | 0.25 |

The mesh's modes are spread as follows, per atom of the crystal. Each mode is divided among the elements by their shares of its kinetic energy.

| Frequency (THz) | All | F | Ge | Ru | Hg | Pb |
| --- | --- | --- | --- | --- | --- | --- |
| 0.00 to 0.76 | 0.0554 | 0.0194 | 0.0029 | 0.0061 | 0.0165 | 0.0105 |
| 0.76 to 1.51 | 0.1530 | 0.0667 | 0.0087 | 0.0168 | 0.0245 | 0.0363 |
| 1.51 to 2.27 | 0.2097 | 0.1129 | 0.0097 | 0.0179 | 0.0180 | 0.0512 |
| 2.27 to 3.02 | 0.1967 | 0.1172 | 0.0108 | 0.0131 | 0.0194 | 0.0363 |
| 3.02 to 3.78 | 0.1779 | 0.1270 | 0.0086 | 0.0098 | 0.0106 | 0.0219 |
| 3.78 to 4.53 | 0.1355 | 0.1070 | 0.0066 | 0.0046 | 0.0045 | 0.0128 |
| 4.53 to 5.29 | 0.1747 | 0.1475 | 0.0077 | 0.0043 | 0.0040 | 0.0111 |
| 5.29 to 6.05 | 0.1705 | 0.1493 | 0.0056 | 0.0034 | 0.0026 | 0.0096 |
| 6.05 to 6.80 | 0.1387 | 0.1247 | 0.0055 | 0.0023 | 0.0020 | 0.0041 |
| 6.80 to 7.56 | 0.1575 | 0.1468 | 0.0040 | 0.0031 | 0.0010 | 0.0027 |
| 7.56 to 8.31 | 0.1784 | 0.1580 | 0.0048 | 0.0118 | 0.0013 | 0.0026 |
| 8.31 to 9.07 | 0.1264 | 0.1070 | 0.0042 | 0.0126 | 0.0011 | 0.0015 |
| 9.07 to 9.82 | 0.0926 | 0.0772 | 0.0099 | 0.0046 | 0.0002 | 0.0007 |
| 9.82 to 10.58 | 0.1057 | 0.0863 | 0.0139 | 0.0042 | 0.0003 | 0.0011 |
| 10.58 to 11.34 | 0.0695 | 0.0547 | 0.0134 | 0.0009 | 0.0002 | 0.0004 |
| 11.34 to 12.09 | 0.0357 | 0.0313 | 0.0035 | 0.0008 | 0.0001 | 0.0001 |
| 12.09 to 12.85 | 0.0536 | 0.0489 | 0.0035 | 0.0004 | 0.0002 | 0.0005 |
| 13.60 to 14.36 | 0.0414 | 0.0389 | 0.0005 | 0.0006 | 0.0002 | 0.0013 |
| 14.36 to 15.11 | 0.0963 | 0.0905 | 0.0023 | 0.0024 | 0.0001 | 0.0009 |
| 15.11 to 15.87 | 0.0587 | 0.0546 | 0.0018 | 0.0016 | 0.0001 | 0.0007 |
| 15.87 to 16.63 | 0.0626 | 0.0581 | 0.0023 | 0.0021 | 0.0000 | 0.0001 |
| 16.63 to 17.38 | 0.0296 | 0.0269 | 0.0003 | 0.0022 | 0.0000 | 0.0001 |
| 17.38 to 18.14 | 0.0819 | 0.0741 | 0.0009 | 0.0062 | 0.0000 | 0.0006 |
| 18.14 to 18.89 | 0.0548 | 0.0478 | 0.0042 | 0.0025 | 0.0000 | 0.0003 |
| 18.89 to 19.65 | 0.0982 | 0.0838 | 0.0071 | 0.0034 | 0.0000 | 0.0039 |
| 19.65 to 20.40 | 0.0873 | 0.0773 | 0.0065 | 0.0008 | 0.0000 | 0.0027 |
| 20.40 to 21.16 | 0.0420 | 0.0339 | 0.0027 | 0.0053 | 0.0000 | 0.0001 |
| 21.16 to 21.91 | 0.0705 | 0.0539 | 0.0067 | 0.0097 | 0.0000 | 0.0001 |
| 21.91 to 22.67 | 0.0445 | 0.0354 | 0.0020 | 0.0070 | 0.0000 | 0.0001 |

#### Heat capacity and entropy

With x = hν/kT, a mode adds k·x²eˣ/(eˣ − 1)² to the heat capacity, k[x/(eˣ − 1) − ln(1 − e⁻ˣ)] to the entropy, and hν/2 + kT ln(1 − e⁻ˣ) to the free energy. These are averaged over the mesh, and given per atom. The mean square frequency is 116.44 THz², which corresponds to a Debye temperature of (h/k)·√(5⟨ν²⟩/3) = 669 K.

| T (K) | Free energy (meV) | Energy (meV) | Entropy (k) | Cv (k) | Cv (J/(g K)) |
| --- | --- | --- | --- | --- | --- |
| 0 | 54.53 | 54.53 | 0.0000 | 0.0000 | 0.0000 |
| 30 | 54.33 | 54.90 | 0.2192 | 0.3626 | 0.0653 |
| 40 | 54.09 | 55.28 | 0.3456 | 0.5228 | 0.0941 |
| 50 | 53.73 | 55.80 | 0.4789 | 0.6767 | 0.1218 |
| 75 | 52.33 | 57.64 | 0.8214 | 1.0268 | 0.1848 |
| 100 | 50.20 | 60.18 | 1.1582 | 1.3196 | 0.2375 |
| 125 | 47.36 | 63.29 | 1.4794 | 1.5607 | 0.2809 |
| 150 | 43.84 | 66.88 | 1.7822 | 1.7615 | 0.3170 |
| 200 | 34.95 | 75.17 | 2.3341 | 2.0728 | 0.3731 |
| 250 | 23.82 | 84.61 | 2.8219 | 2.2946 | 0.4130 |
| 300 | 10.71 | 94.86 | 3.2551 | 2.4532 | 0.4415 |
| 350 | −4.17 | 105.69 | 3.6423 | 2.5676 | 0.4621 |
| 400 | −20.62 | 116.94 | 3.9909 | 2.6516 | 0.4772 |
| 450 | −38.51 | 128.51 | 4.3070 | 2.7144 | 0.4885 |
| 500 | −57.70 | 140.31 | 4.5956 | 2.7622 | 0.4971 |
| 600 | −99.56 | 164.42 | 5.1055 | 2.8285 | 0.5091 |
| 700 | −145.49 | 188.99 | 5.5450 | 2.8710 | 0.5167 |
| 800 | −194.97 | 213.86 | 5.9303 | 2.8995 | 0.5219 |
| 900 | −247.57 | 238.94 | 6.2730 | 2.9196 | 0.5255 |
| 1000 | −302.98 | 264.16 | 6.5815 | 2.9343 | 0.5281 |

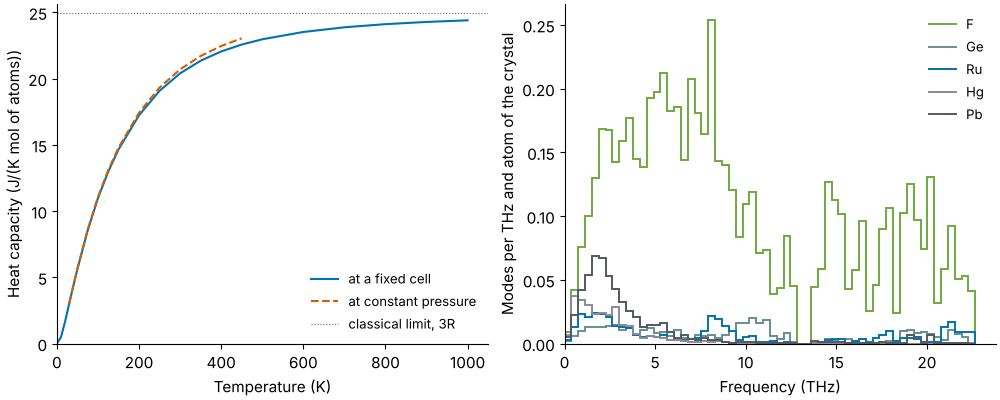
The lattice's heat capacity in S100 (left), and the density of the phonons from which it comes, divided among the elements by their shares of each mode's kinetic energy (right). The curve at constant pressure ends before the strain from warming passes 1.7% in the mean or 3% in one direction.

#### Stiffness

The cell was strained by ±0.6% in each of the six Voigt directions, with shears as engineering strains, and its atoms were relaxed each time. x, y and z are the Cartesian axes in which the conventional cell's unit vectors are a = (1.000, 0.000, 0.008), b = (0.158, 0.987, 0.019), c = (0.017, 0.151, 0.988). Stresses are in GPa, and positive in tension.

| Strain | xx | yy | zz | yz | xz | xy | Energy (meV/atom) | Largest shift (Å) |
| --- | --- | --- | --- | --- | --- | --- | --- | --- |
| +xx | 0.172 | 0.119 | 0.100 | −0.002 | −0.005 | 0.023 | 0.048 | 0.048 |
| −xx | −0.183 | −0.120 | −0.099 | −0.005 | 0.011 | −0.021 | 0.050 | 0.060 |
| +yy | 0.116 | 0.207 | 0.093 | −0.022 | −0.004 | 0.033 | 0.057 | 0.031 |
| −yy | −0.124 | −0.214 | −0.099 | 0.023 | 0.004 | −0.034 | 0.058 | 0.030 |
| +zz | 0.098 | 0.094 | 0.312 | −0.042 | 0.017 | 0.010 | 0.085 | 0.054 |
| −zz | −0.101 | −0.098 | −0.315 | 0.042 | −0.018 | −0.010 | 0.086 | 0.053 |
| +yz | 0.000 | −0.023 | −0.044 | 0.105 | 0.005 | −0.011 | 0.029 | 0.018 |
| −yz | −0.002 | 0.021 | 0.041 | −0.105 | −0.004 | 0.011 | 0.029 | 0.018 |
| +xz | −0.007 | −0.005 | 0.017 | 0.005 | 0.092 | −0.019 | 0.025 | 0.020 |
| −xz | 0.007 | 0.004 | −0.018 | −0.004 | −0.091 | 0.019 | 0.025 | 0.020 |
| +xy | 0.022 | 0.033 | 0.009 | −0.011 | −0.019 | 0.092 | 0.025 | 0.023 |
| −xy | −0.024 | −0.034 | −0.011 | 0.011 | 0.019 | −0.094 | 0.026 | 0.022 |

Each column of the stiffness is the difference between two such stresses over 0.012. So C₁₁ = (0.172 − (−0.183))/0.012 = 29.6 GPa. Making the matrix symmetric and giving it the relaxed structure's symmetry changes no entry by more than 0.1 GPa.

| C (GPa) | xx | yy | zz | yz | xz | xy |
| --- | --- | --- | --- | --- | --- | --- |
| xx | 29.6 | 19.9 | 16.5 | 0.2 | −1.2 | 3.8 |
| yy | 19.9 | 35.1 | 16.1 | −3.7 | −0.7 | 5.6 |
| zz | 16.5 | 16.1 | 52.2 | −7.0 | 2.9 | 1.7 |
| yz | 0.2 | −3.7 | −7.0 | 17.5 | 0.8 | −1.8 |
| xz | −1.2 | −0.7 | 2.9 | 0.8 | 15.3 | −3.2 |
| xy | 3.8 | 5.6 | 1.7 | −1.8 | −3.2 | 15.5 |

Its least eigenvalue is 10.1 GPa, so it resists every strain. Its inverse is the compliance S, and one over the sum of S's upper left nine entries is the static bulk modulus under even pressure, 22.6 GPa.

#### Grüneisen parameters

The force constants were calculated again in each of the twelve strained cells. A mode with eigenvector e and angular frequency ω then has γᵢ = −⟨e|∂D/∂εᵢ|e⟩/(2ω²) = −∂ln ω/∂εᵢ, where D is the dynamical matrix, and its volume parameter is the mean of γ along x, y and z. The optical modes at Γ are these. Modes within 0.005 THz share their mean. No separate long-range electric term is added to the phonons, so the splitting of longitudinal from transverse optical modes is missing at Γ and rough near it.

| Mode | THz | Mostly | γ xx | γ yy | γ zz | γ volume |
| --- | --- | --- | --- | --- | --- | --- |
| 4 | 0.66 | Hg 49% | −27.42 | 1.42 | −4.24 | −10.08 |
| 5 | 0.72 | F 37% | −2.75 | 3.67 | −0.86 | 0.02 |
| 6 | 0.89 | F 42% | −6.38 | −1.56 | −1.15 | −3.03 |
| 7 | 1.05 | F 53% | −1.36 | 2.88 | −0.41 | 0.37 |
| 8 | 1.14 | F 40% | 0.19 | 0.70 | −0.05 | 0.28 |
| 9 | 1.23 | F 45% | −1.63 | −0.88 | −1.14 | −1.22 |
| 10 | 1.28 | F 46% | −0.41 | 1.44 | 1.14 | 0.72 |
| 11 | 1.30 | F 36% | −0.23 | 1.00 | 0.45 | 0.41 |
| 12 | 1.34 | F 50% | −1.01 | 0.18 | 0.59 | −0.08 |
| 13 | 1.55 | F 43% | 0.94 | 1.49 | 0.65 | 1.03 |
| 14 | 1.64 | F 65% | 0.26 | −0.18 | −0.25 | −0.06 |
| 15 | 1.76 | F 52% | 2.14 | 0.99 | −0.43 | 0.90 |
| 16 | 1.79 | F 45% | 1.06 | 1.20 | 0.53 | 0.93 |
| 17 | 1.85 | F 53% | 1.48 | 0.05 | 0.67 | 0.73 |
| 18 | 1.89 | F 57% | 1.83 | 0.99 | 0.11 | 0.98 |
| 19 | 1.93 | F 64% | 0.57 | 2.03 | 0.41 | 1.01 |
| 20 | 2.02 | F 58% | −0.31 | 1.31 | −0.54 | 0.15 |
| 21 | 2.08 | F 64% | 1.28 | 1.22 | 0.98 | 1.16 |
| 22 | 2.20 | F 60% | 0.95 | 2.26 | −0.59 | 0.87 |
| 23 | 2.21 | F 51% | 0.33 | 0.39 | 0.83 | 0.52 |
| 24 | 2.25 | F 56% | 1.03 | 1.16 | 0.82 | 1.00 |
| 25 | 2.39 | F 63% | 1.80 | 2.15 | 1.24 | 1.73 |
| 26 | 2.41 | F 53% | 1.92 | 1.93 | 0.18 | 1.35 |
| 27 | 2.48 | F 51% | 0.47 | 1.05 | 0.42 | 0.65 |
| 28 | 2.49 | F 71% | 0.60 | 1.81 | −0.10 | 0.77 |
| 29 | 2.56 | F 61% | 1.25 | 1.29 | 1.07 | 1.20 |
| 30 | 2.63 | F 62% | −0.51 | 1.30 | 0.15 | 0.31 |
| 31 | 2.67 | F 65% | 1.98 | 1.78 | 2.10 | 1.95 |
| 32 | 2.77 | F 60% | 0.37 | 0.85 | 0.65 | 0.62 |
| 33 | 2.87 | F 54% | 0.23 | 1.12 | 0.59 | 0.65 |
| 34 | 2.98 | F 64% | 1.07 | 0.36 | 0.39 | 0.61 |
| 35 | 3.01 | F 65% | 0.78 | 0.24 | 0.42 | 0.48 |
| 36 | 3.09 | F 64% | 1.38 | 1.27 | 1.51 | 1.39 |
| 37 | 3.15 | F 64% | 0.95 | 1.13 | 1.13 | 1.07 |
| 38 | 3.21 | F 67% | −0.24 | 0.60 | −0.70 | −0.12 |
| 39 | 3.29 | F 70% | 0.34 | 0.33 | 0.61 | 0.42 |
| 40 | 3.39 | F 68% | 1.38 | 1.18 | 2.33 | 1.63 |
| 41 | 3.56 | F 82% | 1.02 | −0.11 | −0.17 | 0.24 |
| 42 | 3.60 | F 73% | 1.13 | 1.39 | 1.64 | 1.39 |
| 43 | 3.63 | F 81% | 0.52 | 0.32 | 0.67 | 0.50 |
| 44 | 3.69 | F 73% | 0.71 | 0.22 | 0.85 | 0.59 |
| 45 | 3.83 | F 71% | 1.06 | −0.04 | 0.37 | 0.46 |
| 46 | 3.85 | F 74% | −0.73 | 1.03 | −0.15 | 0.05 |
| 47 | 3.87 | F 80% | 0.62 | 0.26 | 1.10 | 0.66 |
| 48 | 4.03 | F 80% | 0.95 | 0.35 | 0.82 | 0.71 |
| 49 | 4.10 | F 78% | 1.10 | 0.99 | 1.32 | 1.14 |
| 50 | 4.26 | F 78% | 0.35 | 0.68 | 0.92 | 0.65 |
| 51 | 4.37 | F 82% | 1.04 | 0.85 | 0.52 | 0.80 |
| 52 | 4.50 | F 83% | 0.38 | 0.62 | 0.78 | 0.59 |
| 53 | 4.58 | F 82% | 0.45 | 0.74 | 0.63 | 0.60 |
| 54 | 4.65 | F 79% | −0.29 | 0.37 | 0.74 | 0.27 |
| 55 | 4.74 | F 75% | 0.70 | 0.72 | 0.74 | 0.72 |
| 56 | 4.81 | F 86% | 0.36 | 0.28 | 0.96 | 0.53 |
| 57 | 4.89 | F 84% | 1.04 | 0.76 | 0.75 | 0.85 |
| 58 | 4.90 | F 91% | 0.96 | 0.32 | 0.47 | 0.58 |
| 59 | 5.07 | F 91% | 1.20 | 0.56 | 0.72 | 0.83 |
| 60 | 5.12 | F 81% | 0.23 | 0.14 | 0.32 | 0.23 |
| 61 | 5.14 | F 89% | 0.60 | 0.59 | 1.03 | 0.74 |
| 62 | 5.28 | F 79% | 0.75 | 0.35 | 0.82 | 0.64 |
| 63 | 5.31 | F 87% | 0.35 | 0.38 | 0.30 | 0.34 |
| 64 | 5.35 | F 84% | 1.11 | 0.70 | 0.77 | 0.86 |
| 65 | 5.48 | F 88% | 0.35 | 0.44 | 0.75 | 0.51 |
| 66 | 5.51 | F 91% | 0.39 | 0.28 | 0.83 | 0.50 |
| 67 | 5.53 | F 83% | 0.73 | 0.67 | 0.77 | 0.72 |
| 68 | 5.68 | F 83% | 0.86 | 0.21 | 0.41 | 0.49 |
| 69 | 5.82 | F 93% | 0.40 | 0.43 | 0.31 | 0.38 |
| 70 | 5.91 | F 94% | 1.33 | 0.16 | 0.44 | 0.65 |
| 71 | 5.97 | F 94% | 1.10 | 0.48 | 0.49 | 0.69 |
| 72 | 6.06 | F 94% | 0.29 | 0.34 | 0.68 | 0.44 |
| 73 | 6.12 | F 79% | 0.25 | 0.44 | 0.86 | 0.52 |
| 74 | 6.15 | F 96% | −0.03 | 0.45 | 0.66 | 0.36 |
| 75 | 6.30 | F 93% | 0.40 | 0.38 | 0.51 | 0.43 |
| 76 | 6.44 | F 92% | 0.24 | 0.32 | 0.38 | 0.31 |
| 77 | 6.45 | F 93% | 0.52 | 0.49 | 0.54 | 0.52 |
| 78 | 6.58 | F 91% | 0.31 | 0.51 | 0.61 | 0.48 |
| 79 | 6.64 | F 85% | 0.31 | 0.18 | 0.36 | 0.28 |
| 80 | 6.81 | F 91% | 0.69 | 0.34 | 0.69 | 0.57 |
| 81 | 6.94 | F 95% | 0.47 | 0.33 | 0.16 | 0.32 |
| 82 | 6.97 | F 94% | 0.38 | 0.36 | 0.32 | 0.35 |
| 83 | 7.03 | F 95% | 0.52 | 0.40 | 0.20 | 0.37 |
| 84 | 7.13 | F 96% | 0.32 | 0.39 | 0.43 | 0.38 |
| 85 | 7.25 | F 91% | 0.66 | 0.24 | 0.70 | 0.53 |
| 86 | 7.38 | F 94% | 0.49 | 0.42 | 0.53 | 0.48 |
| 87 | 7.45 | F 88% | 0.20 | 0.29 | 0.86 | 0.45 |
| 88 | 7.48 | F 96% | 0.26 | 0.39 | 0.59 | 0.41 |
| 89 | 7.60 | F 85% | 0.14 | 0.27 | 0.64 | 0.35 |
| 90 | 7.71 | F 91% | 0.23 | 0.36 | 0.63 | 0.41 |
| 91 | 7.85 | F 87% | 0.44 | 0.23 | 0.30 | 0.32 |
| 92 | 7.93 | F 88% | 0.17 | 0.15 | 0.34 | 0.22 |
| 93 | 7.97 | F 93% | 0.29 | 0.14 | 0.07 | 0.17 |
| 94 | 8.00 | F 92% | 0.17 | 0.29 | 0.18 | 0.21 |
| 95 | 8.13 | F 87% | 0.24 | −0.08 | 0.25 | 0.14 |
| 96 | 8.21 | F 90% | 0.43 | 0.34 | 0.09 | 0.29 |
| 97 | 8.24 | F 85% | 0.18 | 0.23 | 0.29 | 0.23 |
| 98 | 8.28 | F 82% | 0.37 | 0.25 | 0.23 | 0.28 |
| 99 | 8.33 | F 82% | 0.06 | 0.10 | 0.10 | 0.09 |
| 100 | 8.46 | F 88% | 0.52 | 0.05 | 0.64 | 0.40 |
| 101 | 8.66 | F 87% | 0.54 | 0.06 | 0.40 | 0.33 |
| 102 | 8.68 | F 80% | 0.20 | 0.52 | 0.56 | 0.43 |
| 103 | 8.82 | F 85% | 0.46 | 0.19 | 0.35 | 0.33 |
| 104 | 8.96 | F 88% | 0.45 | 0.34 | 0.48 | 0.42 |
| 105 | 9.02 | F 85% | 0.46 | 0.25 | 0.42 | 0.38 |
| 106 | 9.20 | F 87% | 0.52 | 0.28 | 0.37 | 0.39 |
| 107 | 9.27 | F 83% | 0.52 | 0.19 | 0.53 | 0.41 |
| 108 | 9.37 | F 86% | 0.44 | 0.24 | 0.31 | 0.33 |
| 109 | 9.59 | F 92% | −0.02 | 0.01 | 0.36 | 0.12 |
| 110 | 9.83 | F 83% | 0.12 | 0.52 | 0.37 | 0.34 |
| 111 | 9.89 | F 60% | 0.35 | 0.09 | 0.56 | 0.33 |
| 112 | 10.05 | F 84% | 0.29 | 0.40 | 0.81 | 0.50 |
| 113 | 10.20 | F 86% | 0.40 | 0.27 | 0.93 | 0.53 |
| 114 | 10.26 | F 83% | 0.11 | 0.24 | 0.35 | 0.23 |
| 115 | 10.31 | F 78% | 0.30 | 0.35 | 0.74 | 0.46 |
| 116 | 10.41 | F 79% | 0.11 | 0.36 | 0.54 | 0.34 |
| 117 | 10.58 | F 81% | −0.01 | 0.05 | 0.70 | 0.25 |
| 118 | 10.81 | F 80% | −0.07 | 0.32 | 0.38 | 0.21 |
| 119 | 10.98 | F 77% | 0.06 | 0.19 | 0.95 | 0.40 |
| 120 | 11.25 | F 78% | 0.22 | 0.20 | 0.57 | 0.33 |
| 121 | 11.44 | F 83% | 0.55 | 0.32 | 0.97 | 0.61 |
| 122 | 11.84 | F 92% | 0.35 | 0.14 | 0.88 | 0.46 |
| 123 | 12.34 | F 90% | 0.08 | 0.16 | 0.51 | 0.25 |
| 124 | 12.40 | F 89% | 0.29 | 0.23 | 0.81 | 0.45 |
| 125 | 12.58 | F 95% | 1.09 | 0.87 | 0.75 | 0.90 |
| 126 | 13.68 | F 93% | 0.46 | 0.26 | 0.69 | 0.47 |
| 127 | 14.04 | F 91% | 0.11 | 0.75 | 1.16 | 0.67 |
| 128 | 14.37 | F 96% | 0.47 | 0.64 | 0.74 | 0.62 |
| 129 | 14.52 | F 93% | 0.25 | 0.37 | 0.79 | 0.47 |
| 130 | 14.66 | F 95% | 0.17 | 0.17 | −0.11 | 0.08 |
| 131 | 14.83 | F 96% | 0.13 | 0.26 | −0.06 | 0.11 |
| 132 | 15.08 | F 93% | 0.48 | 0.72 | 0.52 | 0.57 |
| 133 | 15.12 | F 91% | 0.44 | 0.67 | 1.41 | 0.84 |
| 134 | 15.18 | F 95% | 0.26 | 0.27 | 0.81 | 0.45 |
| 135 | 15.47 | F 95% | 0.35 | 0.20 | 0.25 | 0.27 |
| 136 | 15.65 | F 90% | 0.54 | 0.43 | 0.55 | 0.51 |
| 137 | 16.00 | F 93% | 0.82 | 0.78 | 0.71 | 0.77 |
| 138 | 16.30 | F 94% | 0.28 | 0.30 | 0.80 | 0.46 |
| 139 | 16.40 | F 92% | 0.86 | 0.48 | 0.62 | 0.66 |
| 140 | 16.57 | F 89% | 0.02 | 0.35 | 0.70 | 0.36 |
| 141 | 17.13 | F 90% | 0.44 | 0.17 | 0.23 | 0.28 |
| 142 | 17.44 | F 92% | 0.04 | 0.35 | −0.02 | 0.12 |
| 143 | 17.73 | F 92% | 0.42 | 0.22 | 0.56 | 0.40 |
| 144 | 17.77 | F 90% | 0.25 | 0.12 | 0.37 | 0.25 |
| 145 | 17.83 | F 92% | 0.24 | 0.14 | 0.23 | 0.20 |
| 146 | 18.12 | F 87% | 0.47 | 0.26 | 0.30 | 0.35 |
| 147 | 18.48 | F 89% | 0.49 | 0.28 | 0.28 | 0.35 |
| 148 | 18.77 | F 88% | 0.32 | 0.19 | 0.24 | 0.25 |
| 149 | 18.82 | F 83% | 0.32 | 0.27 | 0.15 | 0.25 |
| 150 | 19.08 | F 85% | 0.31 | 0.25 | 0.19 | 0.25 |
| 151 | 19.10 | F 78% | 0.41 | 0.29 | 0.14 | 0.28 |
| 152 | 19.15 | F 88% | 0.14 | 0.32 | 0.22 | 0.23 |
| 153 | 19.26 | F 86% | 0.00 | 0.04 | −0.13 | −0.03 |
| 154 | 19.34 | F 85% | 0.16 | 0.25 | 0.12 | 0.18 |
| 155 | 19.54 | F 79% | −0.44 | 0.36 | 0.11 | 0.01 |
| 156 | 19.83 | F 91% | 0.22 | 0.24 | 0.20 | 0.22 |
| 157 | 19.99 | F 95% | 0.39 | 0.20 | 0.20 | 0.26 |
| 158 | 20.28 | F 92% | −0.11 | 0.39 | 0.22 | 0.17 |
| 159 | 20.30 | F 86% | −0.07 | 0.21 | −0.05 | 0.03 |
| 160 | 20.31 | F 90% | −0.16 | 0.31 | 0.12 | 0.09 |
| 161 | 20.93 | F 80% | −0.01 | −0.24 | −0.23 | −0.16 |
| 162 | 21.18 | F 76% | 0.20 | 0.13 | 0.02 | 0.12 |
| 163 | 21.26 | F 79% | 0.06 | −0.07 | 0.04 | 0.01 |
| 164 | 21.41 | F 79% | 0.06 | 0.05 | 0.00 | 0.04 |
| 165 | 21.48 | F 74% | 0.04 | −0.02 | 0.20 | 0.08 |
| 166 | 21.71 | F 75% | 0.06 | 0.23 | 0.23 | 0.17 |
| 167 | 22.05 | F 83% | 0.13 | 0.11 | 0.18 | 0.14 |
| 168 | 22.65 | F 82% | 0.08 | −0.04 | 0.20 | 0.08 |

Over the whole mesh, with the branches numbered by frequency at each wave vector:

| Branch | Range (THz) | Mean γ | Its standard deviation | Heat capacity at 300 K (k) | Mostly |
| --- | --- | --- | --- | --- | --- |
| 1 | 0.18i to 0.58 | −10.20 | 12.88 | 0.961 | Hg 34% |
| 2 | 0.07i to 0.70 | −5.74 | 4.78 | 0.992 | F 35% |
| 3 | 0.28 to 0.82 | −2.47 | 3.04 | 0.999 | F 37% |
| 4 | 0.60 to 0.89 | −0.52 | 2.28 | 0.999 | F 37% |
| 5 | 0.75 to 1.01 | −0.09 | 1.14 | 0.998 | F 40% |
| 6 | 0.86 to 1.08 | 0.09 | 1.02 | 0.998 | F 42% |
| 7 | 0.96 to 1.20 | 0.22 | 0.95 | 0.998 | F 42% |
| 8 | 1.06 to 1.28 | 0.34 | 0.74 | 0.997 | F 45% |
| 9 | 1.12 to 1.36 | 0.30 | 0.81 | 0.997 | F 46% |
| 10 | 1.19 to 1.41 | 0.41 | 0.64 | 0.996 | F 45% |
| 11 | 1.29 to 1.49 | 0.53 | 0.52 | 0.996 | F 46% |
| 12 | 1.37 to 1.57 | 0.33 | 0.51 | 0.995 | F 49% |
| 13 | 1.51 to 1.65 | 0.71 | 0.53 | 0.995 | F 49% |
| 14 | 1.58 to 1.70 | 0.62 | 0.45 | 0.994 | F 49% |
| 15 | 1.65 to 1.78 | 0.59 | 0.45 | 0.994 | F 51% |
| 16 | 1.71 to 1.84 | 0.79 | 0.43 | 0.993 | F 51% |
| 17 | 1.78 to 1.89 | 0.70 | 0.43 | 0.993 | F 51% |
| 18 | 1.86 to 1.98 | 0.90 | 0.42 | 0.992 | F 57% |
| 19 | 1.92 to 2.03 | 0.88 | 0.36 | 0.992 | F 56% |
| 20 | 1.98 to 2.11 | 0.89 | 0.34 | 0.991 | F 57% |
| 21 | 2.05 to 2.14 | 1.04 | 0.36 | 0.991 | F 57% |
| 22 | 2.11 to 2.20 | 0.94 | 0.32 | 0.990 | F 56% |
| 23 | 2.17 to 2.27 | 1.00 | 0.29 | 0.990 | F 57% |
| 24 | 2.21 to 2.34 | 0.89 | 0.27 | 0.989 | F 58% |
| 25 | 2.28 to 2.40 | 0.88 | 0.37 | 0.988 | F 57% |
| 26 | 2.32 to 2.47 | 0.99 | 0.36 | 0.988 | F 60% |
| 27 | 2.42 to 2.52 | 0.94 | 0.28 | 0.987 | F 62% |
| 28 | 2.47 to 2.58 | 0.79 | 0.27 | 0.987 | F 63% |
| 29 | 2.52 to 2.63 | 0.76 | 0.23 | 0.986 | F 60% |
| 30 | 2.59 to 2.70 | 0.91 | 0.32 | 0.985 | F 58% |
| 31 | 2.67 to 2.79 | 0.83 | 0.40 | 0.984 | F 55% |
| 32 | 2.75 to 2.87 | 0.92 | 0.27 | 0.983 | F 59% |
| 33 | 2.80 to 2.94 | 0.81 | 0.28 | 0.983 | F 61% |
| 34 | 2.88 to 2.99 | 0.78 | 0.25 | 0.982 | F 60% |
| 35 | 2.96 to 3.11 | 0.69 | 0.31 | 0.981 | F 64% |
| 36 | 3.04 to 3.16 | 0.70 | 0.40 | 0.980 | F 68% |
| 37 | 3.10 to 3.21 | 0.80 | 0.31 | 0.979 | F 70% |
| 38 | 3.18 to 3.29 | 0.76 | 0.30 | 0.978 | F 71% |
| 39 | 3.26 to 3.39 | 0.63 | 0.29 | 0.977 | F 70% |
| 40 | 3.35 to 3.49 | 0.83 | 0.26 | 0.975 | F 69% |
| 41 | 3.45 to 3.59 | 0.68 | 0.18 | 0.974 | F 73% |
| 42 | 3.54 to 3.64 | 0.44 | 0.21 | 0.973 | F 74% |
| 43 | 3.58 to 3.72 | 0.53 | 0.31 | 0.972 | F 75% |
| 44 | 3.65 to 3.77 | 0.74 | 0.19 | 0.971 | F 75% |
| 45 | 3.72 to 3.89 | 0.68 | 0.21 | 0.970 | F 75% |
| 46 | 3.82 to 3.93 | 0.69 | 0.33 | 0.969 | F 76% |
| 47 | 3.88 to 4.00 | 0.70 | 0.23 | 0.967 | F 77% |
| 48 | 4.00 to 4.15 | 0.82 | 0.15 | 0.966 | F 79% |
| 49 | 4.09 to 4.29 | 0.66 | 0.16 | 0.963 | F 81% |
| 50 | 4.23 to 4.37 | 0.67 | 0.12 | 0.961 | F 78% |
| 51 | 4.36 to 4.47 | 0.59 | 0.12 | 0.960 | F 80% |
| 52 | 4.43 to 4.54 | 0.45 | 0.12 | 0.958 | F 83% |
| 53 | 4.53 to 4.63 | 0.52 | 0.12 | 0.957 | F 83% |
| 54 | 4.63 to 4.76 | 0.56 | 0.13 | 0.954 | F 82% |
| 55 | 4.69 to 4.82 | 0.61 | 0.11 | 0.953 | F 83% |
| 56 | 4.74 to 4.90 | 0.60 | 0.13 | 0.952 | F 83% |
| 57 | 4.85 to 4.95 | 0.68 | 0.15 | 0.950 | F 85% |
| 58 | 4.88 to 4.98 | 0.72 | 0.13 | 0.950 | F 86% |
| 59 | 4.96 to 5.07 | 0.83 | 0.15 | 0.948 | F 86% |
| 60 | 5.03 to 5.14 | 0.69 | 0.16 | 0.947 | F 84% |
| 61 | 5.10 to 5.23 | 0.49 | 0.10 | 0.945 | F 86% |
| 62 | 5.22 to 5.33 | 0.55 | 0.06 | 0.943 | F 88% |
| 63 | 5.31 to 5.40 | 0.62 | 0.10 | 0.941 | F 86% |
| 64 | 5.35 to 5.48 | 0.52 | 0.11 | 0.940 | F 87% |
| 65 | 5.42 to 5.53 | 0.57 | 0.12 | 0.938 | F 86% |
| 66 | 5.48 to 5.59 | 0.54 | 0.06 | 0.937 | F 84% |
| 67 | 5.53 to 5.68 | 0.53 | 0.10 | 0.936 | F 85% |
| 68 | 5.65 to 5.74 | 0.56 | 0.07 | 0.934 | F 85% |
| 69 | 5.74 to 5.83 | 0.43 | 0.08 | 0.931 | F 92% |
| 70 | 5.83 to 5.93 | 0.50 | 0.12 | 0.930 | F 93% |
| 71 | 5.90 to 6.00 | 0.64 | 0.09 | 0.928 | F 89% |
| 72 | 6.01 to 6.12 | 0.46 | 0.08 | 0.925 | F 90% |
| 73 | 6.11 to 6.17 | 0.47 | 0.05 | 0.923 | F 89% |
| 74 | 6.15 to 6.27 | 0.52 | 0.06 | 0.922 | F 87% |
| 75 | 6.30 to 6.37 | 0.44 | 0.08 | 0.919 | F 91% |
| 76 | 6.37 to 6.45 | 0.44 | 0.11 | 0.917 | F 93% |
| 77 | 6.42 to 6.49 | 0.41 | 0.09 | 0.916 | F 90% |
| 78 | 6.52 to 6.64 | 0.41 | 0.08 | 0.912 | F 89% |
| 79 | 6.62 to 6.71 | 0.39 | 0.06 | 0.910 | F 89% |
| 80 | 6.77 to 6.88 | 0.43 | 0.07 | 0.906 | F 94% |
| 81 | 6.89 to 6.98 | 0.35 | 0.02 | 0.903 | F 95% |
| 82 | 6.97 to 7.02 | 0.39 | 0.05 | 0.902 | F 96% |
| 83 | 7.02 to 7.09 | 0.37 | 0.03 | 0.900 | F 94% |
| 84 | 7.09 to 7.21 | 0.46 | 0.10 | 0.898 | F 92% |
| 85 | 7.24 to 7.34 | 0.47 | 0.05 | 0.894 | F 93% |
| 86 | 7.32 to 7.43 | 0.40 | 0.07 | 0.892 | F 91% |
| 87 | 7.43 to 7.48 | 0.38 | 0.06 | 0.889 | F 91% |
| 88 | 7.49 to 7.57 | 0.40 | 0.05 | 0.887 | F 92% |
| 89 | 7.56 to 7.63 | 0.38 | 0.06 | 0.886 | F 89% |
| 90 | 7.65 to 7.80 | 0.39 | 0.04 | 0.882 | F 88% |
| 91 | 7.75 to 7.85 | 0.35 | 0.05 | 0.880 | F 88% |
| 92 | 7.84 to 7.97 | 0.29 | 0.07 | 0.877 | F 89% |
| 93 | 7.95 to 8.03 | 0.14 | 0.08 | 0.874 | F 94% |
| 94 | 7.99 to 8.07 | 0.21 | 0.05 | 0.873 | F 91% |
| 95 | 8.09 to 8.19 | 0.27 | 0.06 | 0.870 | F 89% |
| 96 | 8.18 to 8.24 | 0.31 | 0.06 | 0.868 | F 87% |
| 97 | 8.22 to 8.29 | 0.23 | 0.07 | 0.867 | F 86% |
| 98 | 8.26 to 8.32 | 0.20 | 0.05 | 0.866 | F 84% |
| 99 | 8.32 to 8.38 | 0.18 | 0.06 | 0.864 | F 81% |
| 100 | 8.42 to 8.48 | 0.32 | 0.05 | 0.861 | F 86% |
| 101 | 8.58 to 8.66 | 0.37 | 0.05 | 0.856 | F 84% |
| 102 | 8.67 to 8.71 | 0.42 | 0.08 | 0.853 | F 81% |
| 103 | 8.72 to 8.85 | 0.27 | 0.05 | 0.850 | F 85% |
| 104 | 8.92 to 9.00 | 0.36 | 0.07 | 0.845 | F 87% |
| 105 | 8.98 to 9.06 | 0.50 | 0.09 | 0.843 | F 88% |
| 106 | 9.16 to 9.22 | 0.35 | 0.02 | 0.838 | F 87% |
| 107 | 9.23 to 9.32 | 0.37 | 0.03 | 0.835 | F 83% |
| 108 | 9.36 to 9.45 | 0.38 | 0.04 | 0.831 | F 86% |
| 109 | 9.56 to 9.63 | 0.14 | 0.02 | 0.825 | F 90% |
| 110 | 9.75 to 9.83 | 0.52 | 0.15 | 0.818 | F 71% |
| 111 | 9.80 to 9.90 | 0.28 | 0.15 | 0.817 | F 78% |
| 112 | 10.02 to 10.14 | 0.43 | 0.04 | 0.809 | F 82% |
| 113 | 10.15 to 10.19 | 0.46 | 0.04 | 0.806 | F 87% |
| 114 | 10.22 to 10.29 | 0.30 | 0.10 | 0.803 | F 83% |
| 115 | 10.28 to 10.35 | 0.48 | 0.10 | 0.801 | F 78% |
| 116 | 10.41 to 10.53 | 0.29 | 0.03 | 0.796 | F 82% |
| 117 | 10.57 to 10.67 | 0.28 | 0.02 | 0.791 | F 80% |
| 118 | 10.81 to 10.91 | 0.20 | 0.02 | 0.783 | F 79% |
| 119 | 10.97 to 11.05 | 0.41 | 0.02 | 0.777 | F 77% |
| 120 | 11.25 to 11.30 | 0.32 | 0.01 | 0.768 | F 79% |
| 121 | 11.42 to 11.47 | 0.60 | 0.02 | 0.762 | F 83% |
| 122 | 11.84 to 11.89 | 0.42 | 0.03 | 0.747 | F 92% |
| 123 | 12.30 to 12.36 | 0.35 | 0.07 | 0.730 | F 90% |
| 124 | 12.37 to 12.43 | 0.38 | 0.09 | 0.728 | F 89% |
| 125 | 12.58 to 12.75 | 0.91 | 0.04 | 0.718 | F 95% |
| 126 | 13.65 to 13.72 | 0.41 | 0.05 | 0.681 | F 94% |
| 127 | 14.00 to 14.09 | 0.91 | 0.15 | 0.667 | F 93% |
| 128 | 14.30 to 14.43 | 0.44 | 0.14 | 0.655 | F 95% |
| 129 | 14.53 to 14.70 | 0.32 | 0.12 | 0.647 | F 94% |
| 130 | 14.60 to 14.76 | 0.31 | 0.20 | 0.644 | F 93% |
| 131 | 14.66 to 14.89 | 0.24 | 0.08 | 0.640 | F 95% |
| 132 | 14.80 to 15.06 | 0.45 | 0.12 | 0.635 | F 94% |
| 133 | 14.95 to 15.22 | 0.59 | 0.13 | 0.629 | F 94% |
| 134 | 15.07 to 15.27 | 0.61 | 0.11 | 0.626 | F 93% |
| 135 | 15.22 to 15.48 | 0.41 | 0.09 | 0.620 | F 94% |
| 136 | 15.62 to 15.83 | 0.51 | 0.03 | 0.606 | F 91% |
| 137 | 15.96 to 16.04 | 0.77 | 0.03 | 0.595 | F 93% |
| 138 | 16.23 to 16.31 | 0.50 | 0.02 | 0.586 | F 93% |
| 139 | 16.39 to 16.45 | 0.62 | 0.03 | 0.580 | F 92% |
| 140 | 16.56 to 16.69 | 0.31 | 0.03 | 0.572 | F 93% |
| 141 | 16.97 to 17.16 | 0.29 | 0.01 | 0.556 | F 89% |
| 142 | 17.35 to 17.46 | 0.16 | 0.02 | 0.544 | F 92% |
| 143 | 17.42 to 17.72 | 0.26 | 0.04 | 0.539 | F 91% |
| 144 | 17.73 to 17.82 | 0.25 | 0.02 | 0.531 | F 92% |
| 145 | 17.79 to 17.99 | 0.28 | 0.02 | 0.528 | F 89% |
| 146 | 18.01 to 18.24 | 0.26 | 0.04 | 0.519 | F 88% |
| 147 | 18.46 to 18.57 | 0.28 | 0.04 | 0.504 | F 88% |
| 148 | 18.57 to 18.79 | 0.30 | 0.05 | 0.500 | F 91% |
| 149 | 18.80 to 18.92 | 0.21 | 0.04 | 0.493 | F 82% |
| 150 | 18.98 to 19.05 | 0.22 | 0.02 | 0.487 | F 87% |
| 151 | 19.09 to 19.16 | 0.21 | 0.08 | 0.483 | F 85% |
| 152 | 19.13 to 19.30 | 0.19 | 0.08 | 0.480 | F 83% |
| 153 | 19.25 to 19.38 | 0.15 | 0.07 | 0.477 | F 87% |
| 154 | 19.32 to 19.53 | 0.21 | 0.04 | 0.474 | F 86% |
| 155 | 19.54 to 19.83 | 0.15 | 0.07 | 0.464 | F 81% |
| 156 | 19.79 to 20.01 | 0.23 | 0.02 | 0.456 | F 90% |
| 157 | 20.00 to 20.16 | 0.26 | 0.01 | 0.451 | F 92% |
| 158 | 20.26 to 20.30 | 0.04 | 0.05 | 0.444 | F 89% |
| 159 | 20.29 to 20.41 | 0.02 | 0.02 | 0.443 | F 88% |
| 160 | 20.32 to 20.66 | 0.07 | 0.05 | 0.438 | F 85% |
| 161 | 20.89 to 21.11 | −0.14 | 0.03 | 0.422 | F 80% |
| 162 | 21.08 to 21.24 | 0.05 | 0.04 | 0.416 | F 76% |
| 163 | 21.22 to 21.30 | 0.11 | 0.03 | 0.413 | F 78% |
| 164 | 21.30 to 21.58 | 0.10 | 0.04 | 0.408 | F 77% |
| 165 | 21.45 to 21.95 | 0.04 | 0.04 | 0.399 | F 76% |
| 166 | 21.62 to 22.03 | 0.12 | 0.03 | 0.393 | F 75% |
| 167 | 22.05 to 22.31 | 0.16 | 0.01 | 0.384 | F 80% |
| 168 | 22.58 to 22.67 | 0.08 | 0.00 | 0.371 | F 81% |

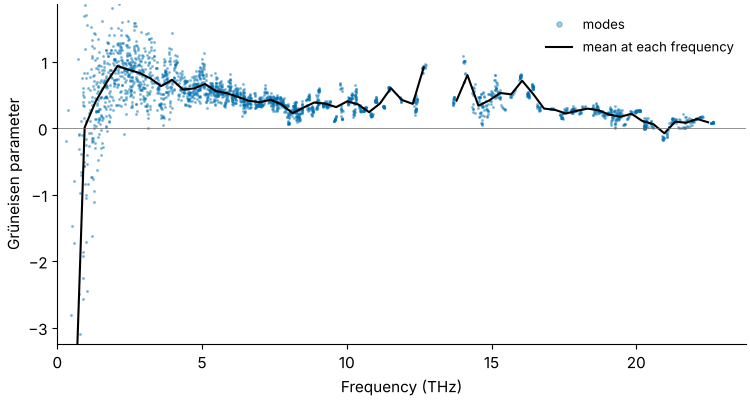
The volume Grüneisen parameters of 2,500 modes of S100 picked at random from the mesh, of which 32 lie outside the plot. A positive one softens as the crystal swells. Modes with a negative one hold 5.1% of the heat capacity at 300 K.

#### Expansion to first order

Warming at a fixed cell builds up a thermal pressure, positive in compression, whose slope with temperature is Σ c·γᵢ/V over the modes, where c is a mode's heat capacity. Letting the cell yield turns that into α = S·Σ c·γ/V. At 300 K, Cv = 2.4532 k per atom and V = 14.501 Å³ per atom, so Cv/V = 2.3356 MPa/K.

| Direction | γ, weighted by heat capacity | Thermal pressure's slope (MPa/K) | α (10⁻⁶/K) |
| --- | --- | --- | --- |
| xx | 0.128 | 0.298 | −39.40 |
| yy | 0.572 | 1.336 | 58.43 |
| zz | 0.345 | 0.807 | 18.42 |
| yz | 0.178 | 0.415 | 43.87 |
| xz | −0.180 | −0.421 | −36.84 |
| xy | 0.004 | 0.010 | −15.26 |

The first three add up to a volume coefficient of 37.4×10⁻⁶/K, and the shears are engineering strains. The tensor's principal values are −44.8, 12.2, 70.1×10⁻⁶/K. Zero-point motion alone swells the static cell by 0.85% in volume. The heat capacity at constant pressure adds T·V·α·C·α, which is 0.0362 k per atom at 300 K.

| T (K) | γ = αBV/Cv | α along a (10⁻⁶/K) | along b | along c | α volume | Volume over the static one (%) | Cp (J/(K mol of atoms)) |
| --- | --- | --- | --- | --- | --- | --- | --- |
| 30 | −0.157 | −51.97 | 39.61 | 10.21 | −2.40 | 0.831 | 3.034 |
| 40 | 0.101 | −52.12 | 43.28 | 11.73 | 2.23 | 0.831 | 4.374 |
| 50 | 0.223 | −51.43 | 45.69 | 13.11 | 6.37 | 0.835 | 5.663 |
| 75 | 0.335 | −48.86 | 48.97 | 15.98 | 14.51 | 0.862 | 8.597 |
| 100 | 0.364 | −46.56 | 50.54 | 18.20 | 20.27 | 0.905 | 11.056 |
| 125 | 0.372 | −44.80 | 51.49 | 19.94 | 24.52 | 0.962 | 13.085 |
| 150 | 0.374 | −43.47 | 52.17 | 21.30 | 27.79 | 1.027 | 14.781 |
| 200 | 0.371 | −41.62 | 53.14 | 23.23 | 32.42 | 1.179 | 17.423 |
| 250 | 0.366 | −40.46 | 53.82 | 24.44 | 35.43 | 1.349 | 19.323 |
| 300 | 0.362 | −39.70 | 54.29 | 25.24 | 37.45 | 1.531 | 20.697 |
| 350 | 0.358 | −39.18 | 54.64 | 25.77 | 38.84 | 1.722 | 21.705 |
| 400 | 0.356 | −38.81 | 54.89 | 26.15 | 39.84 | 1.919 | 22.460 |
| 450 | 0.354 | −38.54 | 55.08 | 26.43 | 40.57 | 2.120 | 23.038 |

Under 30 K the mesh is too coarse for the few modes that count. By 500 K the strain from warming has passed 1.7% in the mean or 3% in one direction, and a theory of first order gives no value.

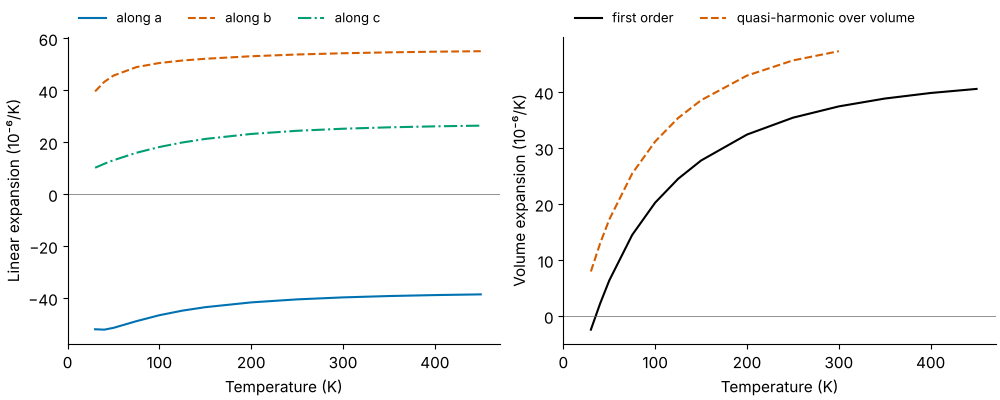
The coefficients of thermal expansion of S100, along the conventional cell's axes to first order (left) and of its volume (right). The first-order curves end before the strain from warming passes 1.7% in the mean or 3% in one direction. The quasi-harmonic curve ends where its least free energy leaves the volumes in the fit, or at 1,000 K.

#### The quasi-harmonic approximation over volume

At each of these volumes the cell's shape and the atoms were relaxed in the static potential, and the phonons were calculated again. Energies are in meV per atom, the static one being measured from the static minimum.

| Change (%) | Volume (Å³/atom) | Static energy | Static pressure (GPa) | Lowest mode (THz) | Mean (THz) | Phonons' free energy at 0 K | 300 K | 600 K | 900 K | In the fit |
| --- | --- | --- | --- | --- | --- | --- | --- | --- | --- | --- |
| −3.5 | 13.994 | 1.32 | 0.869 | 0.17i | 8.895 | 55.18 | 12.08 | −97.04 | −243.86 | yes |
| −2.0 | 14.211 | 0.42 | 0.465 | 0.16i | 8.849 | 54.89 | 11.50 | −98.13 | −245.49 | yes |
| −1.0 | 14.356 | 0.10 | 0.233 | 0.18i | 8.819 | 54.71 | 11.05 | −98.92 | −246.63 | yes |
| 0.0 | 14.501 | 0.00 | 0.000 | 0.18i | 8.791 | 54.53 | 10.71 | −99.56 | −247.57 | yes |
| 1.0 | 14.646 | 0.10 | −0.218 | 0.18i | 8.763 | 54.36 | 10.36 | −100.19 | −248.50 | yes |
| 2.0 | 14.791 | 0.39 | −0.419 | 0.19i | 8.735 | 54.19 | 9.96 | −100.92 | −249.58 | yes |
| 3.5 | 15.009 | 1.13 | −0.665 | 0.24i | 8.696 | 53.94 | 9.33 | −102.03 | −251.16 | no |
| 5.0 | 15.226 | 2.16 | −0.843 | 0.25i | 8.666 | 53.76 | 8.95 | −102.76 | −252.26 | no |
| 7.0 | 15.516 | 3.83 | −1.030 | 0.32i | 8.623 | 53.50 | 8.27 | −103.96 | −253.98 | no |
| 9.5 | 15.879 | 6.48 | −1.299 | 0.34i | 8.576 | 53.20 | 7.39 | −105.63 | −256.45 | no |

Modes that are imaginary or under 0.1 THz are left out of the sums, and take their entropy with them. So the fit uses the longest run of volumes round the static one in which a real lowest mode keeps a third of its frequency, the share that is left out changes by under 0.05%, the cell relaxed, and the results lie on smooth curves.

The static energy is fitted by a third-order Birch–Murnaghan curve, which gives the calculated pressures within 0.01 GPa, and the phonons' free energy by a parabola, which misses it at 300 K by at most 0.033 meV per atom. Their sum F is least at the equilibrium volume. There B = V·∂²F/∂V², α = (∂s/∂V)/B with s the entropy, and Cp = Cv + T·V·B·α².

| T (K) | Volume (Å³/atom) | B (GPa) | α volume (10⁻⁶/K) | The same to first order | Cp (J/(K mol of atoms)) |
| --- | --- | --- | --- | --- | --- |
| 0 | 14.6273 | 22.0 | 0.0 | 0.0 | 0.000 |
| 50 | 14.6317 | 21.9 | 17.3 | 6.4 | 5.664 |
| 75 | 14.6396 | 21.9 | 25.5 | 14.5 | 8.585 |
| 100 | 14.6500 | 21.8 | 31.2 | 20.3 | 11.029 |
| 125 | 14.6622 | 21.8 | 35.4 | 24.5 | 13.046 |
| 150 | 14.6757 | 21.7 | 38.5 | 27.8 | 14.728 |
| 200 | 14.7058 | 21.6 | 42.9 | 32.4 | 17.343 |
| 250 | 14.7385 | 21.6 | 45.7 | 35.4 | 19.215 |
| 300 | 14.7728 | 21.5 | 47.3 | 37.4 | 20.558 |

By 350 K the least free energy has left the volumes in the fit, and no value is given.

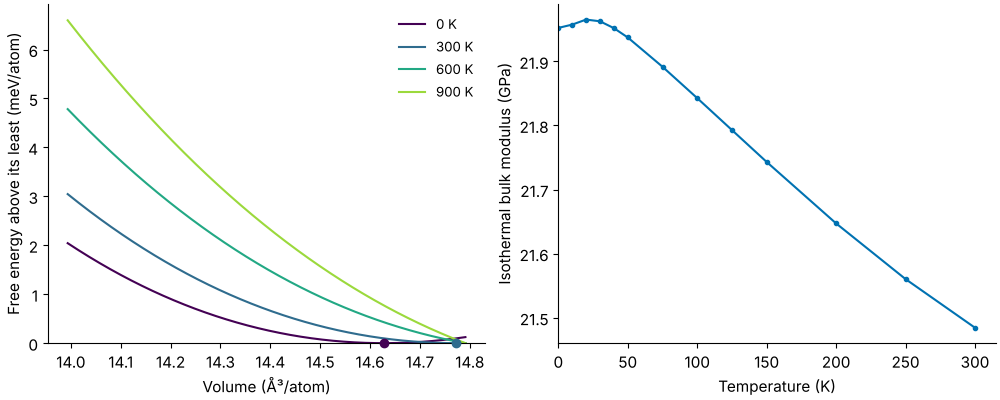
The fitted quasi-harmonic free energy of S100 against volume, each curve measured from its own lowest value, with a dot on each minimum that lies inside the range (left). The bulk modulus is the curvature at the minimum (right).

#### Error bars

The first-order calculation was repeated with a supercell of 224 atoms, a mesh of 6×6×4 and strains of ±1.0%. Its lowest mode is 0.63i THz. At 300 K the two runs give the following.

| Run | α along a (10⁻⁶/K) | along b | along c | α volume | γ = αBV/Cv | Static B (GPa) | Cp (J/(K mol of atoms)) | Entropy (J/(K mol of atoms)) |
| --- | --- | --- | --- | --- | --- | --- | --- | --- |
| Main | −39.70 | 54.29 | 25.24 | 37.45 | 0.36 | 22.56 | 20.70 | 27.06 |
| Repeated | 42.46 | 18.06 | 5.42 | 64.46 | 0.62 | 22.28 | 20.62 | 26.83 |

The fit over volume was repeated without an outer volume.

| Fit | B (GPa) | α volume (10⁻⁶/K) |
| --- | --- | --- |
| All volumes | 21.48 | 47.30 |
| Without the smallest | 22.10 | 46.79 |

| Value | Source | Arithmetic | Change |
| --- | --- | --- | --- |
| Volume expansion, first order (10⁻⁶/K) | supercell, mesh and strain | 64.46 − 37.45 | 27.01 |
| Volume expansion, first order (10⁻⁶/K) | the two theories | 47.30 − 37.45 | 9.85 |
| Volume expansion, quasi-harmonic over volume (10⁻⁶/K) | the two theories | 37.45 − 47.30 | −9.85 |
| Volume expansion, quasi-harmonic over volume (10⁻⁶/K) | the fit's range | 46.79 − 47.30 | −0.51 |
| Grüneisen parameter, αBV/Cv | supercell, mesh and strain | 0.62 − 0.36 | 0.26 |
| Grüneisen parameter, αBV/Cv | the two theories | 9.85 × 0.0097, which is BV/Cv in 10⁶ K | 0.10 |
| Cp (J/(K mol of atoms)) | supercell, mesh and strain | 20.62 − 20.70 | −0.08 |
| Cp (J/(K mol of atoms)) | the expansion's bar | 2 × 28.75/127.01 × 0.30, which is Cp − Cv; 127.01 is the sum of the principal expansions without their signs | 0.14 |
| Vibrational entropy (J/(K mol of atoms)) | supercell, mesh and strain | 26.83 − 27.06 | −0.23 |
| Static bulk modulus (GPa) | supercell, mesh and strain | 22.28 − 22.56 | −0.28 |
| Bulk modulus, quasi-harmonic over volume (GPa) | the fit's range | 22.10 − 21.48 | 0.62 |

A value's bar is the root of the sum of the squares of its changes, and at least one in the last place that is printed.

### The polymorph's values

| At 300 K | Value | Error bar | The bar covers |
| --- | --- | --- | --- |
| Volume expansion, first order (10⁻⁶/K) | 37.4 | ±28.8 | supercell, mesh and strain; the two theories |
| Volume expansion, quasi-harmonic over volume (10⁻⁶/K) | 47.3 | ±9.9 | the two theories; the fit's range |
| Grüneisen parameter, αBV/Cv | 0.36 | ±0.28 | supercell, mesh and strain; the two theories |
| Cp (J/(K mol of atoms)) | 20.70 | ±0.16 | supercell, mesh and strain; the expansion's bar |
| Vibrational entropy (J/(K mol of atoms)) | 27.06 | ±0.23 | supercell, mesh and strain |
| Static bulk modulus (GPa) | 22.6 | ±0.3 | supercell, mesh and strain |
| Bulk modulus, quasi-harmonic over volume (GPa) | 21.5 | ±0.6 | the fit's range |
| Cp (J/(g K)) | 0.448 | ±0.003 | supercell, mesh and strain; the expansion's bar |
| Debye temperature of the hot limit, from the mean square frequency (K) | 669 | not calculated | nothing |

The linear expansion of S100 at 300 K, to first order and in 10⁻⁶/K, is:

| Run | Along a | Along b | Along c | Least principal value | Middle | Greatest |
| --- | --- | --- | --- | --- | --- | --- |
| Main | −39.7 | 54.3 | 25.2 | −44.8 | 12.2 | 70.1 |
| Repeated with other settings | 42.5 | 18.1 | 5.4 | −6.6 | 18.4 | 52.6 |

As a test, six supercells were drawn from the harmonic phonons' own distribution of displacements, with zero-point motion. This is the rms force that the harmonic constants miss in them, as a share of the whole, at the first of 100, 300 and 600 K where it passes 40%. A large share need not shift an element's mean frequency much.

| T (K) | All atoms of S100 | F | Ge | Ru | Hg | Pb |
| --- | --- | --- | --- | --- | --- | --- |
| 300 | 34% | 36% | 28% | 28% | 55% | 34% |
| 600 | 69% | 68% | 40% | 43% | 96% | 56% |

No bar covers anharmonicity beyond the quasi-harmonic level or the functional's error. The two runs' linear values differ by over half of their range, so the anisotropy isn't resolved. Even at 100 K the two routes give 20.3 and 31.2 × 10⁻⁶/K for S100, so their difference may be partly numerical. For these phonons DFT's structure of S100 was relaxed afresh in the learned potential, which changed it by 0.1% in volume and up to 0.99 Å in an atom's place. The phonons are those of the result, which can differ from the search's structure too. With the force constants interpolated between the supercell's own wave vectors, S100 has imaginary modes down to 0.18i THz, which are left out of any sum that meets them. At q = (−1/12, 1/12, 1/6) in the conventional cell's reciprocal axes, interpolation gives 0.18i THz, and a supercell that holds that wave vector gives 0.24 THz. So that mode is an artefact of the interpolation. The potential has no spins, so magnetic order, its heat capacity and its coupling to the lattice are left out. In S100 69% of the rms force at 600 K isn't harmonic, so its values at that temperature and above are rough. For Hg in S100 55% of the rms force isn't harmonic at 300 K, so that element's motion is rough from there. No separate long-range electric term is added to the phonons, so the splitting of longitudinal from transverse optical modes is missing at Γ and rough near it. Values above room temperature assume that the phase survives.

## Inelastic neutron scattering of polymorph S100

The phonons here are calculated in the learned interatomic potential that was used for the structure search.

A neutron that creates a phonon loses that phonon's energy, so the scattering at each momentum transfer Q maps the spectrum. For one mode of angular frequency ω and eigenvector e, the strength is |Σ b·exp(−Q·U·Q/2)·(Q·e)/√m|²·(n + 1)·ħ/(2ω). Σ runs over the primitive cell's N atoms, b is the natural element's coherent scattering length in pymatgen's table, U the atom's mean square displacement, m its mass and n the mode's occupation. The dynamical matrix is taken at Q with the atoms' positions in its phases, so e already holds the phase factor through which the atoms interfere. S(Q, E) is the sum of the strengths in an energy bin, averaged over the directions of Q, and divided by N and by the bin's width. Modes under 0.1 THz are left out.

### Polymorph S100

The phonons are the learned potential's, from a supercell of 448 atoms. In each of 40 shells of Q, 0.25 1/Å thick, 100 vectors were drawn at random. The table gives S(Q, E) in thousandths of fm² per meV and atom, averaged over ranges of Q in 1/Å. Empty rows are skipped. Below the optical modes the scattering comes from few of the vectors, and is the least sure. Warming fills the low modes, but its thermal factor also weakens every one-phonon line, so the warm spectrum can lie under the cold one at high energies.

| Energy (meV) | 20 K, Q 0 to 2 | 20 K, Q 2 to 4 | 20 K, Q 4 to 6 | 20 K, Q 6 to 8 | 20 K, Q 8 to 10 | 300 K, Q 2 to 10 |
| --- | --- | --- | --- | --- | --- | --- |
| 0.0 to 2.4 | 9.4 | 102.5 | 244.9 | 437.3 | 589.4 | 1002.6 |
| 2.4 to 4.9 | 7.8 | 86.0 | 203.9 | 358.5 | 490.2 | 549.4 |
| 4.9 to 7.3 | 5.7 | 66.7 | 163.2 | 283.6 | 375.4 | 307.4 |
| 7.3 to 9.7 | 5.0 | 64.2 | 152.2 | 260.0 | 345.1 | 213.6 |
| 9.7 to 12.2 | 4.1 | 45.7 | 115.3 | 193.7 | 257.6 | 131.3 |
| 12.2 to 14.6 | 3.0 | 33.4 | 81.4 | 136.7 | 184.1 | 78.8 |
| 14.6 to 17.1 | 3.1 | 30.2 | 74.2 | 120.9 | 161.8 | 61.8 |
| 17.1 to 19.5 | 1.9 | 21.9 | 53.3 | 88.5 | 119.6 | 41.6 |
| 19.5 to 21.9 | 2.9 | 26.8 | 65.7 | 111.6 | 149.8 | 47.8 |
| 21.9 to 24.4 | 2.4 | 23.3 | 56.9 | 97.4 | 129.9 | 40.8 |
| 24.4 to 26.8 | 2.8 | 19.6 | 50.3 | 85.3 | 111.1 | 30.6 |
| 26.8 to 29.2 | 2.3 | 15.1 | 36.8 | 59.4 | 82.4 | 18.6 |
| 29.2 to 31.7 | 2.3 | 14.2 | 35.8 | 58.7 | 79.9 | 18.6 |
| 31.7 to 34.1 | 3.0 | 15.1 | 36.6 | 63.7 | 87.3 | 18.7 |
| 34.1 to 36.6 | 2.4 | 11.9 | 29.7 | 50.9 | 69.6 | 15.3 |
| 36.6 to 39.0 | 1.9 | 8.6 | 21.4 | 40.0 | 52.4 | 11.5 |
| 39.0 to 41.4 | 1.0 | 5.0 | 12.6 | 23.5 | 31.5 | 7.1 |
| 41.4 to 43.9 | 1.8 | 8.4 | 22.2 | 39.6 | 54.4 | 12.8 |
| 43.9 to 46.3 | 0.6 | 3.3 | 8.8 | 16.4 | 22.9 | 5.2 |
| 46.3 to 48.7 | 0.4 | 2.7 | 7.3 | 12.9 | 19.3 | 4.6 |
| 48.7 to 51.2 | 0.6 | 2.7 | 7.2 | 13.8 | 17.6 | 4.3 |
| 51.2 to 53.6 | 0.5 | 2.5 | 6.9 | 12.0 | 16.7 | 4.0 |
| 56.1 to 58.5 | 0.3 | 2.6 | 7.0 | 11.1 | 16.0 | 3.8 |
| 58.5 to 60.9 | 0.4 | 3.9 | 9.8 | 16.3 | 24.8 | 5.7 |
| 60.9 to 63.4 | 0.7 | 5.1 | 13.7 | 22.0 | 33.0 | 7.5 |
| 63.4 to 65.8 | 0.2 | 1.7 | 3.9 | 7.1 | 10.7 | 2.4 |
| 65.8 to 68.2 | 0.5 | 3.3 | 8.4 | 14.1 | 21.0 | 4.8 |
| 68.2 to 70.7 | 0.2 | 1.6 | 4.2 | 7.4 | 10.3 | 2.2 |
| 70.7 to 73.1 | 0.4 | 2.4 | 6.2 | 9.7 | 15.0 | 3.0 |
| 73.1 to 75.6 | 0.6 | 2.9 | 7.6 | 12.1 | 18.6 | 3.6 |
| 75.6 to 78.0 | 0.5 | 2.4 | 6.2 | 10.4 | 14.1 | 3.1 |
| 78.0 to 80.4 | 1.1 | 4.6 | 11.4 | 19.0 | 29.1 | 5.7 |
| 80.4 to 82.9 | 0.6 | 2.1 | 5.0 | 9.3 | 14.4 | 2.8 |
| 82.9 to 85.3 | 0.9 | 2.9 | 7.6 | 14.0 | 21.3 | 4.1 |
| 85.3 to 87.7 | 0.3 | 1.6 | 3.7 | 6.1 | 9.4 | 1.4 |
| 87.7 to 90.2 | 0.5 | 2.5 | 5.6 | 9.5 | 14.3 | 2.4 |
| 90.2 to 92.6 | 0.3 | 1.6 | 3.6 | 6.4 | 9.0 | 1.6 |
| 92.6 to 95.1 | 0.1 | 0.7 | 1.7 | 3.0 | 4.3 | 0.7 |

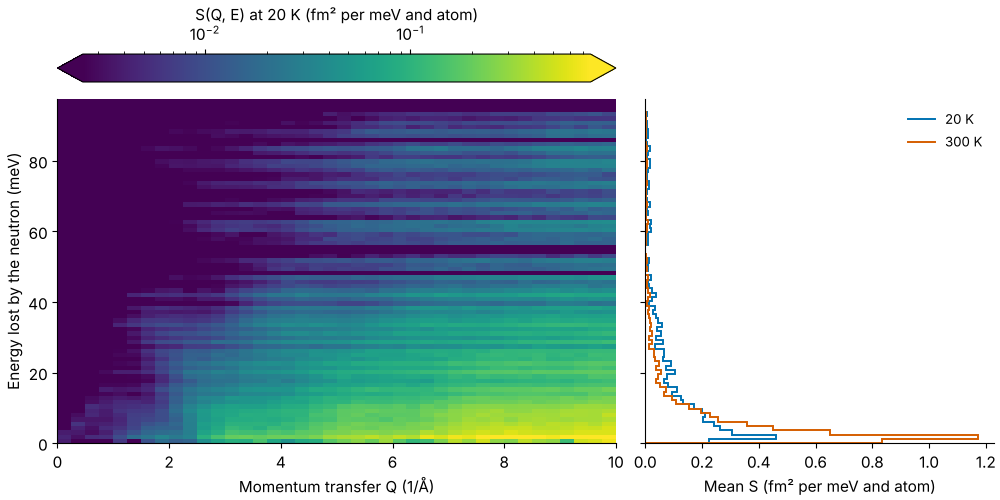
The coherent one-phonon scattering by a powder of S100 at 20 K (left, on a logarithmic scale), and its mean over Q from 2 to 10 1/Å at two temperatures (right). The speckle comes from sampling 100 vectors in each shell of Q.

These are the peaks of the mean spectrum at 20 K. A peak is a bin, 1.22 meV wide, that stands over three combined standard errors above the dip between it and any higher one. The search starts after the first bin that lies wholly above 0.1 THz, and at most the ten highest are listed. The spectrum is highest at 1.8 meV, with S = 0.4619 ±0.0113, but that bin doesn't pass this test, so the table omits it.

| Energy (meV) | THz | S (fm² per meV and atom) | Standard error of S over ten batches of directions |
| --- | --- | --- | --- |
| 15.2 | 3.68 | 0.1123 | ±0.0013 |
| 20.1 | 4.86 | 0.1036 | ±0.0008 |
| 22.5 | 5.45 | 0.0896 | ±0.0012 |
| 25.0 | 6.04 | 0.0674 | ±0.0007 |
| 28.6 | 6.92 | 0.0630 | ±0.0007 |
| 31.1 | 7.51 | 0.0556 | ±0.0005 |
| 33.5 | 8.10 | 0.0601 | ±0.0004 |
| 38.4 | 9.28 | 0.0351 | ±0.0005 |
| 42.0 | 10.17 | 0.0395 | ±0.0003 |
| 46.9 | 11.35 | 0.0211 | ±0.0004 |

### Limits

As a test, six supercells were drawn from the harmonic phonons' own distribution of displacements, with zero-point motion. This is the rms force that the harmonic constants miss in them, as a share of the whole, at the first of 100, 300 and 600 K where it passes 40%. A large share need not shift an element's mean frequency much.

| T (K) | All atoms of S100 | F | Ge | Ru | Hg | Pb |
| --- | --- | --- | --- | --- | --- | --- |
| 300 | 34% | 36% | 28% | 28% | 55% | 34% |
| 600 | 69% | 68% | 40% | 43% | 96% | 56% |

The bars cover the sampling alone. Incoherent scattering, absorption, scattering by several phonons and the modes' widths are left out, as is which Q and E an instrument can reach. For these phonons DFT's structure of S100 was relaxed afresh in the learned potential, which changed it by 0.1% in volume and up to 0.99 Å in an atom's place. The phonons are those of the result, which can differ from the search's structure too. With the force constants interpolated between the supercell's own wave vectors, S100 has imaginary modes down to 0.18i THz, which are left out of any sum that meets them. At q = (−1/12, 1/12, 1/6) in the conventional cell's reciprocal axes, interpolation gives 0.18i THz, and a supercell that holds that wave vector gives 0.24 THz. So that mode is an artefact of the interpolation. In S100 69% of the rms force at 600 K isn't harmonic, so its values at that temperature and above are rough. For Hg in S100 55% of the rms force isn't harmonic at 300 K, so that element's motion is rough from there. No separate long-range electric term is added to the phonons, so the splitting of longitudinal from transverse optical modes is missing at Γ and rough near it. Neutrons are strongly absorbed by natural Hg, and that absorption is left out. The potential has no spins, and magnetic scattering is left out.

Further known sources of error: the form of the fit or interpolation.

## Local structure and the atoms' vibrations of polymorph S100

The phonons here are calculated in the learned interatomic potential that was used for the structure search.

Total scattering and X-ray absorption fine structure see distances between atoms, blurred by vibration. Neighbours tend to move together, so the blur is less than their separate motions would give. For two atoms joined by the unit vector d, the mean square relative displacement is σ² = d·U₁·d + d·U₂·d − 2⟨(d·u₁)(d·u₂)⟩, where U is an atom's own mean square displacement and the last term is summed over all the phonons with their phases.

### Polymorph S100

The phonons are the learned potential's, from a supercell of 448 atoms and a mesh of 8×8×4 wave vectors. Distances are those of its static structure, with no thermal expansion.

#### Near contacts

Each row is a set of contacts that symmetry makes equal, in the first shell of its two elements. Two elements are listed if their shortest distance is within 1.25 times the larger of their nearest-neighbour distances. A shell ends at the widest gap in their distances that begins within 1.35 times the shortest. σ² is in Å². The last column is the share of the two atoms' separate motion at 300 K that their moving together removes.

| Pair | Length (Å) | In the primitive cell | σ² at 20 K | σ² at 100 K | σ² at 200 K | σ² at 300 K | σ² at 450 K | σ² at 600 K | Correlation |
| --- | --- | --- | --- | --- | --- | --- | --- | --- | --- |
| Ge–F | 1.723 | 1 | 0.0016 | 0.0016 | 0.0017 | 0.0018 | 0.0021 | 0.0025 | 95% |
| Ge–F | 1.731 | 1 | 0.0017 | 0.0017 | 0.0018 | 0.0019 | 0.0022 | 0.0027 | 95% |
| Ge–F | 1.744 | 1 | 0.0018 | 0.0018 | 0.0018 | 0.0020 | 0.0024 | 0.0029 | 96% |
| Ge–F | 1.745 | 1 | 0.0018 | 0.0018 | 0.0020 | 0.0022 | 0.0027 | 0.0032 | 95% |
| Ge–F | 1.755 | 1 | 0.0018 | 0.0018 | 0.0019 | 0.0021 | 0.0026 | 0.0031 | 93% |
| Ge–F | 1.757 | 1 | 0.0018 | 0.0018 | 0.0019 | 0.0021 | 0.0026 | 0.0031 | 94% |
| Ge–F | 1.758 | 1 | 0.0018 | 0.0019 | 0.0020 | 0.0023 | 0.0028 | 0.0035 | 93% |
| Ge–F | 1.767 | 1 | 0.0019 | 0.0019 | 0.0020 | 0.0023 | 0.0028 | 0.0034 | 94% |
| Ge–F | 1.771 | 1 | 0.0019 | 0.0019 | 0.0020 | 0.0023 | 0.0028 | 0.0034 | 93% |
| Ge–F | 1.790 | 1 | 0.0020 | 0.0020 | 0.0022 | 0.0025 | 0.0031 | 0.0038 | 94% |
| Ge–F | 1.794 | 1 | 0.0021 | 0.0021 | 0.0023 | 0.0026 | 0.0033 | 0.0041 | 93% |
| Ge–F | 1.806 | 1 | 0.0022 | 0.0022 | 0.0025 | 0.0029 | 0.0037 | 0.0047 | 93% |
| Ge–F | 1.808 | 1 | 0.0021 | 0.0022 | 0.0024 | 0.0028 | 0.0036 | 0.0045 | 92% |
| Ge–F | 1.813 | 1 | 0.0022 | 0.0023 | 0.0025 | 0.0029 | 0.0038 | 0.0047 | 88% |
| Ge–F | 1.831 | 1 | 0.0023 | 0.0024 | 0.0026 | 0.0031 | 0.0040 | 0.0050 | 91% |
| Ge–F | 1.882 | 1 | 0.0026 | 0.0027 | 0.0031 | 0.0038 | 0.0050 | 0.0063 | 85% |
| Ge–F | 1.899 | 1 | 0.0027 | 0.0028 | 0.0034 | 0.0042 | 0.0057 | 0.0072 | 87% |
| Ge–F | 1.964 | 1 | 0.0031 | 0.0035 | 0.0045 | 0.0058 | 0.0081 | 0.0104 | 83% |
| Ru–F | 1.791 | 1 | 0.0014 | 0.0014 | 0.0014 | 0.0015 | 0.0017 | 0.0020 | 96% |
| Ru–F | 1.797 | 1 | 0.0014 | 0.0014 | 0.0015 | 0.0015 | 0.0018 | 0.0021 | 97% |
| Ru–F | 1.816 | 1 | 0.0015 | 0.0015 | 0.0015 | 0.0016 | 0.0019 | 0.0022 | 97% |
| Ru–F | 1.817 | 1 | 0.0015 | 0.0015 | 0.0016 | 0.0017 | 0.0020 | 0.0023 | 97% |
| Ru–F | 1.821 | 1 | 0.0015 | 0.0015 | 0.0016 | 0.0017 | 0.0019 | 0.0023 | 96% |
| Ru–F | 1.825 | 1 | 0.0015 | 0.0016 | 0.0016 | 0.0018 | 0.0021 | 0.0025 | 98% |
| Ru–F | 1.857 | 1 | 0.0017 | 0.0018 | 0.0020 | 0.0023 | 0.0029 | 0.0035 | 97% |
| Ru–F | 1.878 | 1 | 0.0018 | 0.0018 | 0.0018 | 0.0020 | 0.0025 | 0.0030 | 95% |
| Ru–F | 1.878 | 1 | 0.0018 | 0.0018 | 0.0019 | 0.0021 | 0.0026 | 0.0031 | 96% |
| Ru–F | 1.881 | 1 | 0.0018 | 0.0019 | 0.0021 | 0.0024 | 0.0029 | 0.0036 | 95% |
| Ru–F | 1.884 | 1 | 0.0019 | 0.0019 | 0.0021 | 0.0024 | 0.0029 | 0.0036 | 95% |
| Ru–F | 1.890 | 1 | 0.0018 | 0.0019 | 0.0020 | 0.0022 | 0.0027 | 0.0033 | 96% |
| Ru–F | 1.891 | 1 | 0.0018 | 0.0018 | 0.0019 | 0.0021 | 0.0025 | 0.0031 | 92% |
| Ru–F | 1.901 | 1 | 0.0018 | 0.0019 | 0.0019 | 0.0022 | 0.0027 | 0.0033 | 93% |
| Ru–F | 1.969 | 1 | 0.0021 | 0.0021 | 0.0023 | 0.0027 | 0.0035 | 0.0043 | 92% |
| Ru–F | 1.969 | 1 | 0.0022 | 0.0022 | 0.0024 | 0.0028 | 0.0036 | 0.0045 | 93% |
| Ru–F | 1.986 | 1 | 0.0021 | 0.0022 | 0.0024 | 0.0028 | 0.0036 | 0.0045 | 91% |
| Ru–F | 2.000 | 1 | 0.0022 | 0.0023 | 0.0025 | 0.0030 | 0.0039 | 0.0049 | 89% |
| Hg–F | 2.144 | 1 | 0.0026 | 0.0034 | 0.0047 | 0.0063 | 0.0089 | 0.0116 | 90% |
| Hg–F | 2.176 | 1 | 0.0027 | 0.0031 | 0.0041 | 0.0053 | 0.0074 | 0.0096 | 84% |
| Hg–F | 2.244 | 1 | 0.0037 | 0.0049 | 0.0075 | 0.0104 | 0.0149 | 0.0196 | 83% |
| Hg–F | 2.264 | 1 | 0.0029 | 0.0038 | 0.0056 | 0.0076 | 0.0108 | 0.0141 | 85% |
| Hg–F | 2.279 | 1 | 0.0033 | 0.0044 | 0.0066 | 0.0092 | 0.0132 | 0.0173 | 82% |
| Hg–F | 2.308 | 1 | 0.0033 | 0.0046 | 0.0070 | 0.0097 | 0.0140 | 0.0184 | 84% |
| Hg–F | 2.308 | 1 | 0.0035 | 0.0043 | 0.0063 | 0.0086 | 0.0122 | 0.0160 | 80% |
| Hg–F | 2.309 | 1 | 0.0036 | 0.0050 | 0.0076 | 0.0106 | 0.0153 | 0.0202 | 83% |
| Hg–F | 2.349 | 1 | 0.0044 | 0.0062 | 0.0099 | 0.0140 | 0.0204 | 0.0269 | 75% |
| Hg–F | 2.375 | 1 | 0.0031 | 0.0047 | 0.0075 | 0.0106 | 0.0154 | 0.0202 | 74% |
| Hg–F | 2.406 | 1 | 0.0050 | 0.0077 | 0.0127 | 0.0182 | 0.0267 | 0.0353 | 75% |
| Hg–F | 2.586 | 1 | 0.0069 | 0.0138 | 0.0249 | 0.0365 | 0.0541 | 0.0719 | 40% |
| Hg–F | 2.610 | 1 | 0.0073 | 0.0188 | 0.0351 | 0.0518 | 0.0771 | 0.1024 | 24% |
| Hg–F | 2.736 | 1 | 0.0126 | 0.0466 | 0.0909 | 0.1356 | 0.2028 | 0.2701 | −36% |
| Pb–F | 1.920 | 1 | 0.0015 | 0.0015 | 0.0016 | 0.0017 | 0.0020 | 0.0024 | 96% |
| Pb–F | 1.926 | 1 | 0.0015 | 0.0015 | 0.0016 | 0.0017 | 0.0020 | 0.0025 | 96% |
| Pb–F | 1.931 | 1 | 0.0016 | 0.0016 | 0.0016 | 0.0017 | 0.0021 | 0.0025 | 95% |
| Pb–F | 1.938 | 1 | 0.0016 | 0.0016 | 0.0016 | 0.0018 | 0.0021 | 0.0025 | 95% |
| Pb–F | 1.960 | 1 | 0.0017 | 0.0017 | 0.0018 | 0.0020 | 0.0024 | 0.0030 | 94% |
| Pb–F | 2.002 | 1 | 0.0019 | 0.0019 | 0.0021 | 0.0024 | 0.0031 | 0.0038 | 94% |
| Pb–F | 2.045 | 1 | 0.0021 | 0.0021 | 0.0024 | 0.0028 | 0.0037 | 0.0046 | 92% |
| Pb–F | 2.067 | 1 | 0.0021 | 0.0021 | 0.0024 | 0.0028 | 0.0037 | 0.0046 | 91% |
| Pb–F | 2.068 | 1 | 0.0021 | 0.0022 | 0.0024 | 0.0029 | 0.0038 | 0.0048 | 86% |
| Pb–F | 2.104 | 1 | 0.0023 | 0.0024 | 0.0029 | 0.0036 | 0.0048 | 0.0062 | 90% |
| Pb–F | 2.138 | 1 | 0.0024 | 0.0025 | 0.0030 | 0.0038 | 0.0051 | 0.0065 | 82% |
| Pb–F | 2.146 | 1 | 0.0025 | 0.0028 | 0.0034 | 0.0043 | 0.0059 | 0.0076 | 84% |
| Pb–F | 2.165 | 1 | 0.0026 | 0.0029 | 0.0037 | 0.0048 | 0.0066 | 0.0085 | 82% |
| Pb–F | 2.187 | 1 | 0.0026 | 0.0030 | 0.0038 | 0.0049 | 0.0068 | 0.0088 | 87% |
| Pb–F | 2.212 | 1 | 0.0027 | 0.0032 | 0.0043 | 0.0057 | 0.0080 | 0.0104 | 76% |
| Pb–F | 2.234 | 1 | 0.0028 | 0.0033 | 0.0045 | 0.0059 | 0.0083 | 0.0108 | 83% |
| Pb–F | 2.263 | 1 | 0.0029 | 0.0038 | 0.0055 | 0.0075 | 0.0107 | 0.0140 | 64% |
| Pb–F | 2.324 | 1 | 0.0036 | 0.0055 | 0.0088 | 0.0125 | 0.0181 | 0.0239 | 67% |
| Pb–F | 2.344 | 1 | 0.0038 | 0.0052 | 0.0079 | 0.0111 | 0.0160 | 0.0210 | 66% |
| Pb–F | 2.363 | 1 | 0.0037 | 0.0060 | 0.0099 | 0.0140 | 0.0205 | 0.0271 | 61% |
| Pb–F | 2.385 | 1 | 0.0032 | 0.0040 | 0.0060 | 0.0082 | 0.0117 | 0.0153 | 76% |

Where a shell is narrow, a measurement sees its thermal σ² and the static variance of its lengths added together. By kind, and split at any gap of over 0.2 Å, these are:

| Pair | Contacts in the primitive cell | Mean length (Å) | Static variance (Å²) | Thermal σ² at 20 K (Å²) | At 300 K | Range of lengths (Å) | Range of σ² at 300 K |
| --- | --- | --- | --- | --- | --- | --- | --- |
| Ge–F | 18 | 1.797 | 0.0038 | 0.0021 | 0.0028 | 1.723 to 1.964 | 0.0018 to 0.0058 |
| Ru–F | 18 | 1.881 | 0.0040 | 0.0018 | 0.0022 | 1.791 to 2.000 | 0.0015 to 0.0030 |
| Hg–F | 14 | 2.364 | 0.0268 | 0.0046 | 0.0239 | 2.144 to 2.736 | 0.0053 to 0.1356 |
| Pb–F | 21 | 2.130 | 0.0222 | 0.0024 | 0.0051 | 1.920 to 2.385 | 0.0017 to 0.0140 |

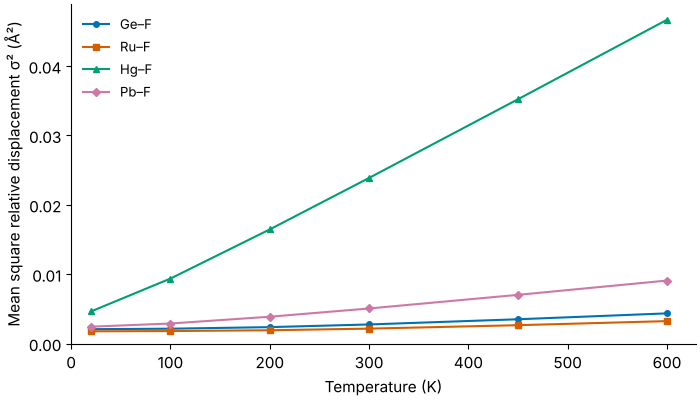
The mean σ² of each kind of near contact in S100. A stiff bond has a small value that rises slowly.

#### Pair distribution

Every pair within 13.5 Å adds a Gaussian of variance σ² at its distance. With ρᵢⱼ(r) the pairs of two elements per Å and per atom, each counted from both of its atoms, ρ the atoms per Å³ and w an element's weight, G(r) = Σ wᵢ·wⱼ·ρᵢⱼ(r)/(⟨w⟩²·r) − 4πr·ρ. Here ρ = 1/14.501. For X-rays w is taken as the atomic number, and for neutrons it is the natural element's scattering length in pymatgen's table. At 300 K, in 1/Å²:

| r (Å) | X-rays | neutrons |
| --- | --- | --- |
| 1.20 | −1.04 | −1.04 |
| 1.30 | −1.13 | −1.13 |
| 1.40 | −1.21 | −1.21 |
| 1.50 | −1.30 | −1.30 |
| 1.60 | −1.38 | −1.37 |
| 1.70 | −0.66 | −0.23 |
| 1.80 | 1.18 | 1.87 |
| 1.90 | 1.44 | 1.23 |
| 2.00 | 0.27 | −0.08 |
| 2.10 | 0.10 | −0.34 |
| 2.20 | 0.23 | −0.15 |
| 2.30 | −0.05 | −0.17 |
| 2.40 | −0.35 | 0.21 |
| 2.50 | −0.46 | 1.25 |
| 2.60 | −0.63 | 1.81 |
| 2.70 | −1.11 | 1.13 |
| 2.80 | −1.58 | 0.16 |
| 2.90 | −1.85 | −0.40 |
| 3.00 | −2.00 | −0.74 |
| 3.10 | −2.03 | −1.00 |
| 3.20 | −1.79 | −1.11 |
| 3.30 | −1.78 | −1.24 |
| 3.40 | −1.68 | −1.20 |
| 3.50 | −1.35 | −0.86 |
| 3.60 | −1.08 | −0.76 |
| 3.70 | −0.67 | −0.43 |
| 3.80 | 0.01 | −0.35 |
| 3.90 | 1.87 | 0.06 |
| 4.00 | 3.70 | 0.57 |
| 4.10 | 3.87 | 0.83 |
| 4.20 | 3.60 | 0.88 |
| 4.30 | 2.05 | 0.60 |
| 4.40 | 0.41 | 0.38 |
| 4.50 | 0.02 | 0.41 |
| 4.60 | 0.17 | 0.51 |
| 4.70 | 0.30 | 0.55 |
| 4.80 | 0.13 | 0.46 |
| 4.90 | −0.21 | 0.29 |
| 5.00 | −0.51 | 0.12 |
| 5.10 | −0.67 | −0.01 |
| 5.20 | −0.60 | −0.06 |
| 5.30 | −0.40 | −0.06 |
| 5.40 | −0.25 | −0.03 |
| 5.50 | −0.27 | −0.09 |
| 5.60 | −0.40 | −0.20 |
| 5.70 | −0.48 | −0.25 |
| 5.80 | −0.43 | −0.27 |
| 5.90 | −0.17 | −0.26 |
| 6.00 | 0.19 | −0.20 |
| 6.10 | 0.42 | −0.12 |
| 6.20 | 0.37 | −0.08 |
| 6.30 | 0.08 | −0.06 |
| 6.40 | −0.25 | −0.05 |
| 6.50 | −0.37 | 0.00 |
| 6.60 | −0.28 | 0.08 |
| 6.70 | −0.17 | 0.12 |
| 6.80 | −0.13 | 0.08 |
| 6.90 | −0.27 | −0.03 |
| 7.00 | −0.62 | −0.18 |
| 7.10 | −0.99 | −0.29 |
| 7.20 | −1.20 | −0.31 |
| 7.30 | −1.25 | −0.27 |
| 7.40 | −1.19 | −0.18 |
| 7.50 | −0.96 | −0.07 |
| 7.60 | −0.33 | 0.12 |
| 7.70 | 0.83 | 0.41 |
| 7.80 | 2.16 | 0.73 |
| 7.90 | 2.91 | 0.92 |
| 8.00 | 2.75 | 0.84 |

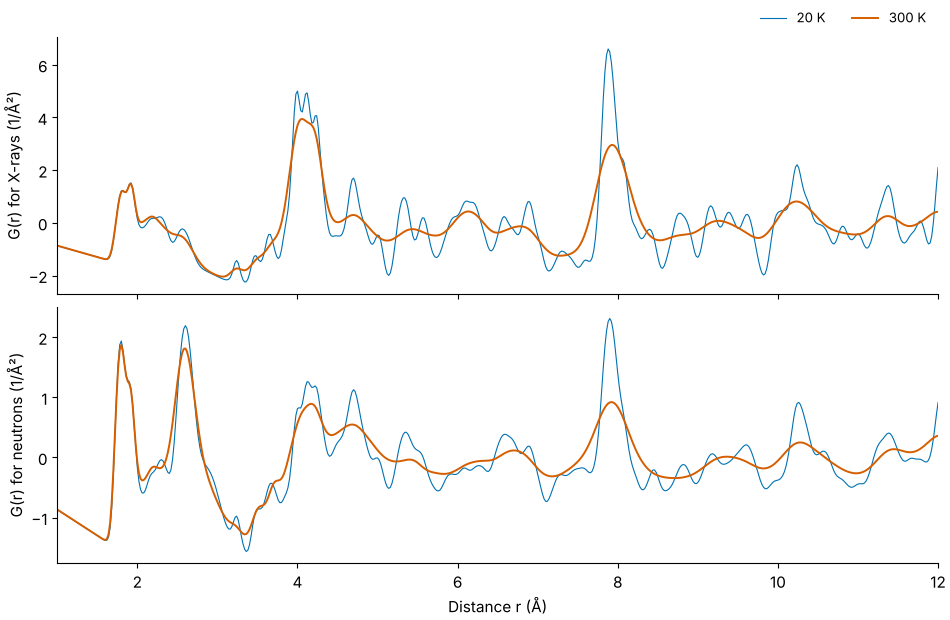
The reduced pair distribution function of S100 at 20 and 300 K, weighted for X-rays and for neutrons. The peaks' widths come from harmonic vibration alone, with no instrument's blur.

#### Kinetic energies and isotopes

An atom's kinetic energy K is half of its share of every mode's energy, and its mean force constant is its mass times its mean square angular frequency. K exceeds the classical 3kT/2 by an amount that, when hot, goes as the force constant over the mass, so among one element's sites the stiffest draws the heavy isotopes most. Modes too soft to count elsewhere are given their classical energy here. For a nominal isotope one unit heavier than the element's mean mass m, whether or not it has one, ln β = (K/kT − 3/2)/(m + 1), to first order in the mass. For the first site below at 300 K that is (45.911/25.852 − 1.5)/(19.00 + 1) = 13.80×10⁻³. Between two phases at equilibrium the difference of their 1000 ln β is the vibrational part of the fractionation, per thousand. In the heaviest elements the nucleus's size matters more.

| Element | Atoms | Nearest neighbour (Å) | K at 20 K (meV) | K at 300 K | K at 600 K | Force constant (N/m) | 1000 ln β at 300 K | At 600 K |
| --- | --- | --- | --- | --- | --- | --- | --- | --- |
| F | 1 | 2.068 | 25.377 | 45.911 | 81.335 | 116 | 13.80 | 3.66 |
| F | 1 | 1.882 | 31.951 | 48.725 | 82.838 | 163 | 19.24 | 5.11 |
| F | 1 | 1.878 | 29.365 | 48.048 | 82.539 | 154 | 17.93 | 4.82 |
| F | 1 | 1.806 | 31.475 | 48.673 | 82.822 | 162 | 19.14 | 5.09 |
| F | 1 | 1.755 | 31.451 | 49.002 | 83.070 | 171 | 19.78 | 5.33 |
| F | 1 | 1.878 | 27.880 | 47.400 | 82.187 | 143 | 16.68 | 4.48 |
| F | 1 | 1.938 | 26.715 | 47.679 | 82.407 | 151 | 17.22 | 4.69 |
| F | 1 | 1.745 | 30.982 | 49.076 | 83.143 | 174 | 19.92 | 5.40 |
| F | 1 | 1.891 | 28.445 | 47.751 | 82.388 | 150 | 17.36 | 4.67 |
| F | 1 | 1.797 | 31.209 | 50.191 | 83.898 | 199 | 22.07 | 6.13 |
| F | 1 | 1.744 | 31.134 | 49.223 | 83.226 | 176 | 20.20 | 5.48 |
| F | 1 | 1.757 | 29.878 | 48.560 | 82.841 | 164 | 18.92 | 5.11 |
| F | 1 | 1.816 | 30.321 | 49.644 | 83.557 | 188 | 21.02 | 5.80 |
| F | 1 | 1.890 | 29.987 | 48.125 | 82.556 | 154 | 18.08 | 4.84 |
| F | 1 | 1.831 | 32.970 | 49.147 | 83.061 | 170 | 20.06 | 5.32 |
| F | 1 | 1.817 | 29.639 | 49.235 | 83.323 | 181 | 20.23 | 5.58 |
| F | 1 | 1.758 | 32.727 | 49.684 | 83.442 | 183 | 21.09 | 5.69 |
| F | 1 | 1.771 | 31.980 | 49.114 | 83.107 | 172 | 19.99 | 5.37 |
| F | 1 | 1.731 | 31.969 | 49.851 | 83.613 | 189 | 21.42 | 5.86 |
| F | 1 | 1.899 | 31.934 | 48.884 | 82.944 | 166 | 19.55 | 5.21 |
| F | 1 | 1.901 | 28.520 | 47.598 | 82.285 | 146 | 17.06 | 4.57 |
| F | 1 | 1.790 | 29.592 | 48.205 | 82.619 | 157 | 18.23 | 4.90 |
| F | 1 | 1.767 | 33.287 | 49.919 | 83.561 | 186 | 21.55 | 5.81 |
| F | 1 | 2.146 | 25.265 | 45.358 | 81.005 | 106 | 12.73 | 3.34 |
| F | 1 | 2.045 | 25.937 | 45.886 | 81.305 | 115 | 13.75 | 3.63 |
| F | 1 | 1.825 | 30.430 | 49.597 | 83.510 | 186 | 20.93 | 5.76 |
| F | 1 | 1.791 | 31.825 | 50.633 | 84.168 | 208 | 22.93 | 6.39 |
| F | 1 | 1.931 | 26.283 | 47.587 | 82.360 | 150 | 17.04 | 4.65 |
| F | 1 | 2.067 | 27.166 | 46.499 | 81.636 | 125 | 14.93 | 3.95 |
| F | 1 | 1.969 | 29.522 | 47.425 | 82.120 | 140 | 16.72 | 4.41 |
| F | 1 | 1.813 | 29.977 | 47.835 | 82.368 | 148 | 17.52 | 4.65 |
| F | 1 | 1.723 | 31.643 | 49.933 | 83.673 | 191 | 21.58 | 5.92 |
| F | 1 | 1.821 | 29.636 | 49.296 | 83.348 | 181 | 20.34 | 5.60 |
| F | 1 | 1.920 | 27.084 | 48.008 | 82.613 | 158 | 17.85 | 4.89 |
| F | 1 | 1.794 | 31.604 | 48.829 | 82.932 | 166 | 19.44 | 5.20 |
| F | 1 | 1.808 | 30.266 | 48.104 | 82.520 | 153 | 18.04 | 4.80 |
| F | 1 | 1.884 | 30.013 | 48.149 | 82.575 | 155 | 18.13 | 4.85 |
| F | 1 | 1.960 | 26.978 | 47.035 | 81.995 | 137 | 15.97 | 4.29 |
| F | 1 | 1.857 | 29.340 | 48.348 | 82.737 | 161 | 18.51 | 5.01 |
| F | 1 | 2.104 | 24.766 | 45.652 | 81.189 | 112 | 13.30 | 3.51 |
| F | 1 | 1.986 | 28.886 | 47.263 | 82.040 | 138 | 16.41 | 4.34 |
| F | 1 | 1.881 | 30.196 | 48.382 | 82.709 | 159 | 18.58 | 4.98 |
| F | 1 | 2.002 | 27.172 | 46.806 | 81.828 | 132 | 15.53 | 4.13 |
| F | 1 | 1.926 | 27.058 | 47.941 | 82.566 | 156 | 17.72 | 4.85 |
| Ge | 1 | 1.731 | 29.037 | 48.339 | 82.736 | 615 | 5.02 | 1.36 |
| Ge | 1 | 1.745 | 29.485 | 48.270 | 82.667 | 605 | 4.99 | 1.34 |
| Ge | 1 | 1.723 | 29.025 | 48.404 | 82.779 | 621 | 5.06 | 1.37 |
| Ru | 1 | 1.817 | 26.067 | 47.238 | 82.135 | 756 | 3.21 | 0.87 |
| Ru | 1 | 1.791 | 27.086 | 48.429 | 82.886 | 888 | 3.66 | 1.01 |
| Ru | 1 | 1.821 | 27.688 | 48.702 | 83.006 | 906 | 3.76 | 1.03 |
| Hg | 1 | 2.144 | 8.184 | 39.703 | 78.028 | 151 | 0.18 | 0.05 |
| Hg | 1 | 2.176 | 8.122 | 39.612 | 77.981 | 136 | 0.16 | 0.04 |
| Pb | 1 | 1.938 | 13.375 | 41.563 | 79.031 | 495 | 0.52 | 0.14 |
| Pb | 1 | 2.385 | 7.044 | 39.323 | 77.832 | 91 | 0.10 | 0.03 |
| Pb | 1 | 1.931 | 12.951 | 41.408 | 78.956 | 471 | 0.49 | 0.13 |
| Pb | 1 | 1.920 | 12.527 | 41.408 | 78.967 | 477 | 0.49 | 0.13 |

### Limits

As a test, six supercells were drawn from the harmonic phonons' own distribution of displacements, with zero-point motion. This is the rms force that the harmonic constants miss in them, as a share of the whole, at the first of 100, 300 and 600 K where it passes 40%. A large share need not shift an element's mean frequency much.

| T (K) | All atoms of S100 | F | Ge | Ru | Hg | Pb |
| --- | --- | --- | --- | --- | --- | --- |
| 300 | 34% | 36% | 28% | 28% | 55% | 34% |
| 600 | 69% | 68% | 40% | 43% | 96% | 56% |

The motion is harmonic, so the peaks are symmetric. These values have no error bar of their own. For these phonons DFT's structure of S100 was relaxed afresh in the learned potential, which changed it by 0.1% in volume and up to 0.99 Å in an atom's place. The phonons are those of the result, which can differ from the search's structure too. With the force constants interpolated between the supercell's own wave vectors, S100 has imaginary modes down to 0.18i THz, which are left out of any sum that meets them. At q = (−1/12, 1/12, 1/6) in the conventional cell's reciprocal axes, interpolation gives 0.18i THz, and a supercell that holds that wave vector gives 0.24 THz. So that mode is an artefact of the interpolation. The potential has no spins, so magnetic order, its heat capacity and its coupling to the lattice are left out. In S100 69% of the rms force at 600 K isn't harmonic, so its values at that temperature and above are rough. For Hg in S100 55% of the rms force isn't harmonic at 300 K, so that element's motion is rough from there. No separate long-range electric term is added to the phonons, so the splitting of longitudinal from transverse optical modes is missing at Γ and rough near it. Neutrons are strongly absorbed by natural Hg, and that absorption is left out.

## Carrier masses of Hg2Ge3Ru3Pb4F44 (S100)

The bands are VASP's, in r²SCAN, with a Hubbard U where the polymorph has one.

The values are those of state S100, which stands for the polymorph.

### The bands

The cell, in Å, is the one relaxed in r²SCAN+rVV10, with 56 atoms. Tensors below are in its Cartesian frame, directions in square brackets are the nearest short multiples of its vectors, within 8°, and k-points are fractions of its reciprocal vectors.

```
    7.5925    -0.0037    -0.0164
    1.2067     8.0599    -0.0105
    0.0765     1.8229    13.2541
```

The density was found in r²SCAN+U without spin–orbit coupling, in VASP, with plane waves to 500 eV on a 4×4×2 mesh. rVV10, which serves the forces, is left out. U − J is 2.1 eV on Ru d, as fixed by matching HSE06's moment in this compound. The moments were started parallel, as in the lowest of the calculated orders that fit this cell, and the cell ended with 8.0 μB. That state is kept at every temperature. That parts the two spins' edges by 935 meV for holes and 508 meV for electrons. Once heat disorders the moments both spins would count alike, which can double a band's effective density of states and add up to (k/e) ln 2 to the size of its Seebeck coefficient.

VASP printed these iterations, with the energy, its change and the residuals:

```
       N       E                     dE             d eps       ncg     rms          rms(c)
DAV:   1     0.116040200021E+05    0.11604E+05   -0.23063E+05 37620   0.276E+03
DAV:   2     0.236598211492E+04   -0.92380E+04   -0.84538E+04 30450   0.124E+03
DAV:   3    -0.355091389791E+03   -0.27211E+04   -0.25475E+04 30705   0.533E+02
DAV:   4    -0.911894143184E+03   -0.55680E+03   -0.54594E+03 45030   0.296E+02
DAV:   5    -0.947603680580E+03   -0.35710E+02   -0.35368E+02 44520   0.846E+01
DAV:   6    -0.949384495169E+03   -0.17808E+01   -0.17742E+01 45210   0.174E+01    0.791E+01
DAV:   7    -0.692373143140E+03    0.25701E+03   -0.28341E+02 42210   0.538E+01    0.501E+01
DAV:   8    -0.690603056165E+03    0.17701E+01   -0.24230E+01 47280   0.253E+01    0.398E+01
DAV:   9    -0.689998912736E+03    0.60414E+00   -0.21069E+01 47805   0.338E+01    0.220E+01
DAV:  10    -0.690911019681E+03   -0.91211E+00   -0.55257E+00 46050   0.106E+01    0.131E+01
DAV:  11    -0.690842435580E+03    0.68584E-01   -0.28411E+00 40935   0.130E+01    0.260E+00
DAV:  12    -0.690885616974E+03   -0.43181E-01   -0.40992E-01 39525   0.459E+00    0.175E+00
DAV:  13    -0.690889533202E+03   -0.39162E-02   -0.72599E-02 46845   0.132E+00    0.978E-01
DAV:  14    -0.690889067913E+03    0.46529E-03   -0.13928E-02 47250   0.744E-01    0.668E-01
DAV:  15    -0.690889871643E+03   -0.80373E-03   -0.52949E-03 39750   0.613E-01    0.184E-01
DAV:  16    -0.690889932570E+03   -0.60927E-04   -0.21732E-03 43065   0.302E-01    0.196E-01
DAV:  17    -0.690889914388E+03    0.18182E-04   -0.19658E-04 19260   0.110E-01    0.120E-01
DAV:  18    -0.690889559200E+03    0.35519E-03   -0.30927E-04 21960   0.261E-01    0.594E-02
DAV:  19    -0.690889449460E+03    0.10974E-03   -0.10945E-03 29625   0.164E-01    0.485E-02
DAV:  20    -0.690889515145E+03   -0.65684E-04   -0.34227E-04 20670   0.101E-01    0.270E-02
DAV:  21    -0.690889553940E+03   -0.38796E-04   -0.65625E-05 17520   0.113E-01    0.290E-02
DAV:  22    -0.690889606295E+03   -0.52355E-04   -0.14359E-04 17505   0.661E-02    0.204E-02
DAV:  23    -0.690889597054E+03    0.92407E-05   -0.87475E-05 16320   0.576E-02
   1 F= -.69088960E+03 E0= -.69088960E+03  d E =-.502544E-20  mag=     7.9997
```

Transport needs the bands' slopes within a few kT of each edge, which a uniform mesh smooths over where a valley is narrow. So the levels were found on a 6×6×4 mesh. No band bends sharply enough near an edge to need a finer spacing there. The mesh has 76 distinct k-points. 5 valence and 7 conduction levels come within 1.2 eV of the edges, and BoltzTraP2 fitted each by a Fourier series that reaches 98 Å in real space. The density, the levels and the fit took 8810 s on 60 CPUs (Intel Xeon).

These are the levels in eV that VASP returned at those k-points, beginning with the nearest to either edge. V1 is the highest valence level and C1 the lowest conduction level.

| k | V3 | V2 | V1 | C1 | C2 | C3 |
| --- | --- | --- | --- | --- | --- | --- |
| (0.5, 0.5, 0.5) | −1.7990 | −1.7033 | −0.7571 | 0.0216 | 0.3925 | 0.6698 |
| (0, 0, 0) | −1.7924 | −1.7520 | −0.7884 | −0.1158 | 0.3974 | 0.6634 |
| (0.5, 0.5, 0.25) | −1.8000 | −1.7028 | −0.7573 | 0.0215 | 0.3936 | 0.6695 |
| (0.5, 0.5, 0) | −1.8011 | −1.7023 | −0.7574 | 0.0216 | 0.3946 | 0.6692 |
| (0, 0, 0.25) | −1.7927 | −1.7516 | −0.7893 | −0.1147 | 0.3959 | 0.6633 |
| (0.5, 0.333, 0.5) | −1.7972 | −1.7002 | −0.7591 | 0.0202 | 0.3945 | 0.6679 |
| (0.5, 0.333, 0.25) | −1.7960 | −1.6996 | −0.7593 | 0.0199 | 0.3942 | 0.6675 |
| (0, 0, 0.5) | −1.7930 | −1.7511 | −0.7903 | −0.1135 | 0.3943 | 0.6632 |
| (0.5, 0.333, −0.25) | −1.7985 | −1.7000 | −0.7595 | 0.0204 | 0.3961 | 0.6679 |
| (0.5, 0.333, 0) | −1.7970 | −1.6995 | −0.7596 | 0.0202 | 0.3957 | 0.6675 |
| (0.333, 0.5, 0.5) | −1.7960 | −1.7116 | −0.7608 | −0.0015 | 0.3946 | 0.6687 |
| (0.333, 0.5, −0.25) | −1.7982 | −1.7114 | −0.7611 | −0.0010 | 0.3942 | 0.6683 |
| (0.333, 0.5, 0.25) | −1.7970 | −1.7110 | −0.7615 | −0.0020 | 0.3960 | 0.6688 |
| (0.333, 0.5, 0) | −1.7991 | −1.7107 | −0.7617 | −0.0015 | 0.3956 | 0.6684 |
| (0.333, −0.333, 0.5) | −1.7945 | −1.7037 | −0.7626 | 0.0003 | 0.3975 | 0.6664 |
| (0.333, −0.333, −0.25) | −1.7947 | −1.7033 | −0.7628 | 0.0005 | 0.3963 | 0.6660 |
| (0.5, 0.167, 0.5) | −1.7930 | −1.6945 | −0.7635 | 0.0174 | 0.3986 | 0.6640 |
| (0.333, −0.333, 0.25) | −1.7965 | −1.7034 | −0.7637 | 0.0005 | 0.3977 | 0.6668 |
| (0.5, 0.167, 0.25) | −1.7910 | −1.6942 | −0.7638 | 0.0169 | 0.3971 | 0.6637 |
| (0.333, −0.333, 0) | −1.7967 | −1.7030 | −0.7640 | 0.0007 | 0.3963 | 0.6663 |
| (0.5, 0.167, −0.25) | −1.7924 | −1.6945 | −0.7641 | 0.0175 | 0.3991 | 0.6641 |
| (0.333, 0.333, 0.5) | −1.7959 | −1.7163 | −0.7642 | −0.0115 | 0.3938 | 0.6679 |
| (0.333, 0.333, 0.25) | −1.7950 | −1.7156 | −0.7643 | −0.0126 | 0.3950 | 0.6678 |
| (0.333, 0.333, −0.25) | −1.7971 | −1.7164 | −0.7643 | −0.0112 | 0.3950 | 0.6676 |
| (0.5, 0.167, 0) | −1.7906 | −1.6943 | −0.7643 | 0.0169 | 0.3975 | 0.6638 |
| (0.333, 0.333, 0) | −1.7963 | −1.7157 | −0.7644 | −0.0123 | 0.3961 | 0.6676 |
| (0.5, 0, 0.5) | −1.7905 | −1.6918 | −0.7659 | 0.0159 | 0.4008 | 0.6621 |
| (0.5, 0, 0.25) | −1.7892 | −1.6918 | −0.7663 | 0.0156 | 0.3995 | 0.6620 |
| (0.5, 0, 0) | −1.7877 | −1.6918 | −0.7667 | 0.0153 | 0.3984 | 0.6621 |
| (0.167, 0.5, 0.5) | −1.7921 | −1.7271 | −0.7674 | −0.0448 | 0.3987 | 0.6665 |
| (0.333, −0.167, 0.5) | −1.7926 | −1.7008 | −0.7680 | −0.0080 | 0.3998 | 0.6633 |
| (0.333, −0.167, −0.25) | −1.7912 | −1.7008 | −0.7680 | −0.0086 | 0.3990 | 0.6628 |
| (0.167, 0.5, −0.25) | −1.7941 | −1.7268 | −0.7682 | −0.0443 | 0.3971 | 0.6664 |
| (0.167, 0.5, 0.25) | −1.7930 | −1.7268 | −0.7685 | −0.0453 | 0.3989 | 0.6670 |
| (0.333, −0.167, 0) | −1.7919 | −1.7007 | −0.7691 | −0.0082 | 0.3974 | 0.6633 |
| (0.333, −0.167, 0.25) | −1.7934 | −1.7008 | −0.7691 | −0.0076 | 0.3983 | 0.6637 |
| (0.167, 0.5, 0) | −1.7950 | −1.7266 | −0.7694 | −0.0448 | 0.3973 | 0.6668 |
| (0.333, 0.167, 0) | −1.7922 | −1.7127 | −0.7694 | −0.0214 | 0.3975 | 0.6645 |
| (0.333, 0.167, 0.25) | −1.7930 | −1.7126 | −0.7696 | −0.0211 | 0.3954 | 0.6645 |
| (0.333, 0.167, 0.5) | −1.7942 | −1.7128 | −0.7697 | −0.0200 | 0.3960 | 0.6647 |
| (0.333, 0.167, −0.25) | −1.7935 | −1.7131 | −0.7697 | −0.0204 | 0.3979 | 0.6646 |
| (0, 0.167, 0) | −1.7921 | −1.7475 | −0.7845 | −0.1029 | 0.3977 | 0.6642 |
| (0.167, −0.333, 0.5) | −1.7920 | −1.7218 | −0.7701 | −0.0482 | 0.3998 | 0.6649 |
| (0, 0.5, 0.5) | −1.7899 | −1.7348 | −0.7703 | −0.0651 | 0.4006 | 0.6654 |
| (0, 0.167, 0.25) | −1.7917 | −1.7471 | −0.7840 | −0.1026 | 0.3980 | 0.6637 |
| (0.167, −0.333, −0.25) | −1.7927 | −1.7216 | −0.7706 | −0.0486 | 0.3991 | 0.6646 |
| (0.333, 0, −0.25) | −1.7907 | −1.7052 | −0.7715 | −0.0193 | 0.3999 | 0.6622 |
| (0, 0.5, 0.25) | −1.7911 | −1.7346 | −0.7716 | −0.0651 | 0.3994 | 0.6657 |
| (0, 0.167, −0.25) | −1.7922 | −1.7475 | −0.7854 | −0.1013 | 0.3954 | 0.6641 |
| (0.167, −0.333, 0.25) | −1.7934 | −1.7217 | −0.7718 | −0.0480 | 0.3982 | 0.6657 |
| (0.333, 0, 0.5) | −1.7924 | −1.7054 | −0.7718 | −0.0183 | 0.3990 | 0.6623 |
| (0.333, 0, 0) | −1.7902 | −1.7053 | −0.7720 | −0.0196 | 0.3979 | 0.6624 |
| (0, 0.167, 0.5) | −1.7917 | −1.7470 | −0.7848 | −0.1009 | 0.3959 | 0.6637 |
| (0.167, 0.333, 0.5) | −1.7920 | −1.7367 | −0.7722 | −0.0596 | 0.3961 | 0.6663 |
| (0.167, −0.333, 0) | −1.7941 | −1.7215 | −0.7723 | −0.0484 | 0.3974 | 0.6653 |
| (0.333, 0, 0.25) | −1.7919 | −1.7054 | −0.7723 | −0.0188 | 0.3970 | 0.6624 |
| (0.167, 0.333, 0.25) | −1.7923 | −1.7363 | −0.7725 | −0.0612 | 0.3979 | 0.6665 |
| (0, 0.5, 0) | −1.7922 | −1.7344 | −0.7728 | −0.0651 | 0.3981 | 0.6661 |
| (0.167, 0.333, −0.25) | −1.7935 | −1.7368 | −0.7729 | −0.0592 | 0.3958 | 0.6664 |
| (0.167, 0.333, 0) | −1.7939 | −1.7365 | −0.7732 | −0.0608 | 0.3974 | 0.6665 |
| (0, 0.333, 0.5) | −1.7902 | −1.7388 | −0.7748 | −0.0767 | 0.3990 | 0.6648 |
| (0, 0.333, 0.25) | −1.7908 | −1.7386 | −0.7753 | −0.0779 | 0.3999 | 0.6649 |
| (0, 0.333, −0.25) | −1.7914 | −1.7390 | −0.7763 | −0.0765 | 0.3971 | 0.6654 |
| (0, 0.333, 0) | −1.7920 | −1.7387 | −0.7767 | −0.0776 | 0.3980 | 0.6655 |
| (0.167, −0.167, −0.25) | −1.7917 | −1.7256 | −0.7778 | −0.0685 | 0.3995 | 0.6628 |
| (0.167, −0.167, 0.5) | −1.7925 | −1.7257 | −0.7784 | −0.0673 | 0.3984 | 0.6630 |
| (0.167, −0.167, 0) | −1.7924 | −1.7258 | −0.7789 | −0.0684 | 0.3974 | 0.6635 |
| (0.167, −0.167, 0.25) | −1.7931 | −1.7257 | −0.7795 | −0.0673 | 0.3964 | 0.6637 |
| (0.167, 0.167, 0.25) | −1.7924 | −1.7401 | −0.7798 | −0.0804 | 0.3960 | 0.6646 |
| (0.167, 0.167, 0) | −1.7927 | −1.7407 | −0.7799 | −0.0810 | 0.3976 | 0.6646 |
| (0.167, 0.167, 0.5) | −1.7925 | −1.7403 | −0.7805 | −0.0788 | 0.3947 | 0.6646 |
| (0.167, 0.167, −0.25) | −1.7928 | −1.7409 | −0.7805 | −0.0792 | 0.3963 | 0.6646 |
| (0.167, 0, 0) | −1.7922 | −1.7352 | −0.7828 | −0.0851 | 0.3975 | 0.6630 |
| (0.167, 0, −0.25) | −1.7924 | −1.7351 | −0.7830 | −0.0841 | 0.3981 | 0.6629 |
| (0.167, 0, 0.25) | −1.7929 | −1.7348 | −0.7837 | −0.0839 | 0.3952 | 0.6630 |
| (0.167, 0, 0.5) | −1.7932 | −1.7347 | −0.7840 | −0.0829 | 0.3958 | 0.6628 |

BoltzTraP2 returned −0.7571 eV for the valence band's top and −0.1158 eV for the conduction band's bottom. Their difference is a gap of 0.641 eV, against 0.644 eV in the run that relaxed the cell, which had rVV10 and other settings, and no Hubbard term. The gap is left as it is, with no hybrid's correction.

A series can swing between its points, so 40 further k-points beside the edges were calculated and kept out of the fit:

| k | V1 calculated | V1 fitted | C1 calculated | C1 fitted |
| --- | --- | --- | --- | --- |
| (0.005, −0.012, −0.011) | −0.7884 | −0.7884 | −0.1157 | −0.1157 |
| (−0.026, −0.009, 0.028) | −0.7883 | −0.7883 | −0.1150 | −0.1150 |
| (−0.016, 0.032, −0.071) | −0.7884 | −0.7883 | −0.1147 | −0.1146 |
| (−0.068, 0.059, 0.057) | −0.7866 | −0.7866 | −0.1075 | −0.1075 |
| (0.005, −0.012, 0.239) | −0.7893 | −0.7893 | −0.1146 | −0.1146 |
| (−0.026, −0.009, 0.278) | −0.7893 | −0.7893 | −0.1136 | −0.1137 |
| (−0.016, 0.032, 0.179) | −0.7885 | −0.7885 | −0.1143 | −0.1143 |
| (−0.068, 0.059, 0.307) | −0.7873 | −0.7872 | −0.1063 | −0.1062 |
| (0.005, −0.012, 0.489) | −0.7903 | −0.7903 | −0.1134 | −0.1134 |
| (−0.026, −0.009, −0.472) | −0.7901 | −0.7901 | −0.1128 | −0.1127 |
| (−0.016, 0.032, 0.429) | −0.7898 | −0.7898 | −0.1127 | −0.1127 |
| (−0.068, 0.059, −0.443) | −0.7883 | −0.7883 | −0.1053 | −0.1052 |
| (0.005, 0.155, −0.011) | −0.7851 | −0.7851 | −0.1047 | −0.1046 |
| (−0.026, 0.158, 0.028) | −0.7845 | −0.7845 | −0.1024 | −0.1023 |
| (−0.016, 0.199, −0.071) | −0.7833 | −0.7833 | −0.0968 | −0.0968 |
| (−0.068, 0.226, 0.057) | −0.7804 | −0.7803 | −0.0863 | −0.0862 |
| (0.005, 0.155, 0.239) | −0.7846 | −0.7846 | −0.1044 | −0.1044 |
| (−0.026, 0.158, 0.278) | −0.7841 | −0.7841 | −0.1018 | −0.1017 |
| (−0.016, 0.199, 0.179) | −0.7822 | −0.7822 | −0.0973 | −0.0974 |
| (−0.068, 0.226, 0.307) | −0.7792 | −0.7793 | −0.0858 | −0.0858 |
| (−0.495, 0.322, 0.239) | −0.7595 | −0.7596 | 0.0199 | 0.0199 |
| (0.474, 0.325, 0.278) | −0.7597 | −0.7597 | 0.0178 | 0.0178 |
| (0.484, 0.365, 0.179) | −0.7588 | −0.7588 | 0.0195 | 0.0195 |
| (0.432, 0.392, 0.307) | −0.7590 | −0.7591 | 0.0140 | 0.0140 |
| (−0.495, 0.322, 0.489) | −0.7593 | −0.7593 | 0.0202 | 0.0202 |
| (0.474, 0.325, −0.472) | −0.7595 | −0.7596 | 0.0183 | 0.0182 |
| (0.484, 0.365, 0.429) | −0.7585 | −0.7586 | 0.0197 | 0.0197 |
| (0.432, 0.392, −0.443) | −0.7590 | −0.7590 | 0.0145 | 0.0145 |
| (−0.495, 0.488, −0.011) | −0.7574 | −0.7574 | 0.0216 | 0.0216 |
| (0.474, 0.491, 0.028) | −0.7575 | −0.7575 | 0.0209 | 0.0209 |
| (0.484, −0.468, −0.071) | −0.7575 | −0.7575 | 0.0215 | 0.0215 |
| (0.432, −0.441, 0.057) | −0.7585 | −0.7585 | 0.0184 | 0.0183 |
| (−0.495, 0.488, 0.239) | −0.7573 | −0.7573 | 0.0215 | 0.0215 |
| (0.474, 0.491, 0.278) | −0.7574 | −0.7574 | 0.0207 | 0.0207 |
| (0.484, −0.468, 0.179) | −0.7575 | −0.7575 | 0.0215 | 0.0214 |
| (0.432, −0.441, 0.307) | −0.7583 | −0.7583 | 0.0181 | 0.0181 |
| (−0.495, 0.488, 0.489) | −0.7571 | −0.7571 | 0.0215 | 0.0216 |
| (0.474, 0.491, −0.472) | −0.7572 | −0.7572 | 0.0208 | 0.0209 |
| (0.484, −0.468, 0.429) | −0.7572 | −0.7572 | 0.0214 | 0.0214 |
| (0.432, −0.441, −0.443) | −0.7580 | −0.7579 | 0.0182 | 0.0183 |

Over all the bands, weighted by how near each level is to its edge, the root mean square miss is 0.1 meV. The series doesn't overshoot the calculated edges.

### Valleys and band edges

A valley is a minimum of a band's distance from the gap. Minima with a barrier of under 15 meV between them count as one valley, which is placed at a point of symmetry if it holds one, and its depth is that of its lowest point. These lie within 0.3 eV of their edge. Copies are those that symmetry makes, less any that are joined in that way, and more copies or bands hold more carriers at the same energy. Each band here holds one electron to a cell, since the two spins are counted apart.

| Carriers | k | Depth (eV) | Copies | Bands |
| --- | --- | --- | --- | --- |
| holes | (0.5, 0.5, 0.5) | 0.000 | 1 | 1 |
| electrons | (0, 0, 0) | 0.000 | 1 | 1 |

The highest valence band is 0.03 eV wide among the calculated points, and the lowest conduction band 0.14 eV.

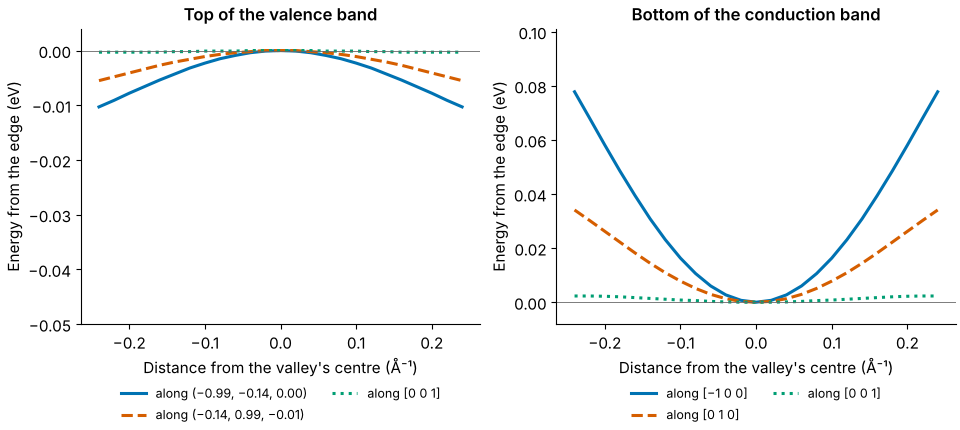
The interpolated bands of Hg2Ge3Ru3Pb4F44 (S100) near each edge, in r²SCAN+U, along the three principal axes of that side's conductivity. Thick lines are the band at the edge, and thin ones any of the next three that come into view. The two panels have their own scales.

The band at the holes' edge, in eV from that edge, through k = (0.5, 0.5, 0.5):

| Distance (Å⁻¹) | Along (−0.99, −0.14, 0.00) | Along (−0.14, 0.99, −0.01) | Along [0 0 1] |
| --- | --- | --- | --- |
| −0.24 | −0.0103 | −0.0055 | −0.0003 |
| −0.22 | −0.0091 | −0.0048 | −0.0003 |
| −0.20 | −0.0078 | −0.0041 | −0.0003 |
| −0.18 | −0.0066 | −0.0034 | −0.0003 |
| −0.16 | −0.0054 | −0.0027 | −0.0003 |
| −0.14 | −0.0043 | −0.0021 | −0.0002 |
| −0.12 | −0.0032 | −0.0016 | −0.0002 |
| −0.10 | −0.0023 | −0.0011 | −0.0001 |
| −0.08 | −0.0015 | −0.0007 | −0.0001 |
| −0.06 | −0.0009 | −0.0004 | −0.0001 |
| −0.04 | −0.0004 | −0.0002 | 0.0000 |
| −0.02 | −0.0001 | 0.0000 | 0.0000 |
| 0.00 | 0.0000 | 0.0000 | 0.0000 |
| 0.02 | −0.0001 | 0.0000 | 0.0000 |
| 0.04 | −0.0004 | −0.0002 | 0.0000 |
| 0.06 | −0.0009 | −0.0004 | −0.0001 |
| 0.08 | −0.0015 | −0.0007 | −0.0001 |
| 0.10 | −0.0023 | −0.0011 | −0.0001 |
| 0.12 | −0.0032 | −0.0016 | −0.0002 |
| 0.14 | −0.0043 | −0.0021 | −0.0002 |
| 0.16 | −0.0054 | −0.0027 | −0.0003 |
| 0.18 | −0.0066 | −0.0034 | −0.0003 |
| 0.20 | −0.0078 | −0.0041 | −0.0003 |
| 0.22 | −0.0091 | −0.0048 | −0.0003 |
| 0.24 | −0.0103 | −0.0055 | −0.0003 |

Its rise is its mean move away from the gap at ±0.04 Å⁻¹, and a parabola has m/mₑ = 3.81 eV Å² × k² over that rise. These masses are the fitted series' at this one point, and the next section's average over all the warm carriers.

| Along | Rise (meV) | Mass (mₑ) |
| --- | --- | --- |
| (−0.99, −0.14, 0.00) | 0.40 | 15 |
| (−0.14, 0.99, −0.01) | 0.20 | flat |
| [0 0 1] | 0.00 | flat |

The band at the electrons' edge, in eV from that edge, through k = (0, 0, 0):

| Distance (Å⁻¹) | Along [−1 0 0] | Along [0 1 0] | Along [0 0 1] |
| --- | --- | --- | --- |
| −0.24 | 0.0778 | 0.0341 | 0.0023 |
| −0.22 | 0.0680 | 0.0302 | 0.0023 |
| −0.20 | 0.0581 | 0.0262 | 0.0022 |
| −0.18 | 0.0485 | 0.0222 | 0.0020 |
| −0.16 | 0.0394 | 0.0182 | 0.0017 |
| −0.14 | 0.0308 | 0.0144 | 0.0014 |
| −0.12 | 0.0231 | 0.0109 | 0.0011 |
| −0.10 | 0.0163 | 0.0078 | 0.0008 |
| −0.08 | 0.0106 | 0.0051 | 0.0006 |
| −0.06 | 0.0060 | 0.0029 | 0.0003 |
| −0.04 | 0.0027 | 0.0013 | 0.0001 |
| −0.02 | 0.0007 | 0.0003 | 0.0000 |
| 0.00 | 0.0000 | 0.0000 | 0.0000 |
| 0.02 | 0.0007 | 0.0003 | 0.0000 |
| 0.04 | 0.0027 | 0.0013 | 0.0001 |
| 0.06 | 0.0060 | 0.0029 | 0.0003 |
| 0.08 | 0.0106 | 0.0051 | 0.0006 |
| 0.10 | 0.0163 | 0.0078 | 0.0008 |
| 0.12 | 0.0231 | 0.0109 | 0.0011 |
| 0.14 | 0.0308 | 0.0144 | 0.0014 |
| 0.16 | 0.0394 | 0.0182 | 0.0017 |
| 0.18 | 0.0485 | 0.0222 | 0.0020 |
| 0.20 | 0.0581 | 0.0262 | 0.0022 |
| 0.22 | 0.0680 | 0.0302 | 0.0023 |
| 0.24 | 0.0778 | 0.0341 | 0.0023 |

Its rises and masses are found in the same way.

| Along | Rise (meV) | Mass (mₑ) |
| --- | --- | --- |
| [−1 0 0] | 2.70 | 2.3 |
| [0 1 0] | 1.30 | 4.7 |
| [0 0 1] | 0.10 | flat |

### Effective masses

The mass that counts for conduction averages over every valley and band that the carriers occupy. With one time τ between collisions, σ = ne²τ/m, so the calculated σ/τ and n give the tensor 1/m without any knowledge of τ.

For holes at 300 K, BoltzTraP2 returned these densities and conductivities, with σ/τ in 10¹⁶ S/(m s):

| Fermi level into the band (eV) | Holes per cm³ | xx | xy | xz | yy | yz | zz |
| --- | --- | --- | --- | --- | --- | --- | --- |
| −0.290 | 1.01×10¹⁶ | 0.0004 | 0.0000 | 0.0000 | 0.0002 | 0.0000 | 0.0000 |
| −0.270 | 2.19×10¹⁶ | 0.0008 | 0.0001 | 0.0000 | 0.0004 | 0.0000 | 0.0000 |
| −0.250 | 4.75×10¹⁶ | 0.0016 | 0.0001 | 0.0000 | 0.0009 | 0.0000 | 0.0000 |
| −0.230 | 1.03×10¹⁷ | 0.0036 | 0.0002 | 0.0000 | 0.0019 | 0.0000 | 0.0001 |
| −0.210 | 2.23×10¹⁷ | 0.0077 | 0.0005 | 0.0000 | 0.0041 | 0.0000 | 0.0001 |
| −0.190 | 4.84×10¹⁷ | 0.0168 | 0.0011 | 0.0000 | 0.0089 | −0.0001 | 0.0003 |
| −0.170 | 1.05×10¹⁸ | 0.0363 | 0.0024 | −0.0001 | 0.0193 | −0.0001 | 0.0006 |
| −0.150 | 2.27×10¹⁸ | 0.0785 | 0.0053 | −0.0001 | 0.0418 | −0.0003 | 0.0013 |
| −0.130 | 4.91×10¹⁸ | 0.1694 | 0.0114 | −0.0003 | 0.0903 | −0.0007 | 0.0028 |
| −0.110 | 1.06×10¹⁹ | 0.3638 | 0.0245 | −0.0007 | 0.1941 | −0.0014 | 0.0061 |
| −0.090 | 2.27×10¹⁹ | 0.7731 | 0.0519 | −0.0014 | 0.4129 | −0.0030 | 0.0130 |
| −0.070 | 4.81×10¹⁹ | 1.6064 | 0.1074 | −0.0029 | 0.8598 | −0.0064 | 0.0271 |
| −0.050 | 9.93×10¹⁹ | 3.1880 | 0.2112 | −0.0056 | 1.7137 | −0.0129 | 0.0538 |

Between those rows, the 1.0×10¹⁷ holes per cm³ of a net doping of 10¹⁷ have this σ/τ, in the same unit:

```
    0.003464     0.000234    -0.000006
    0.000234     0.001847    -0.000013
   -0.000006    -0.000013     0.000058
```

Dividing by ne²/mₑ = 0.2818, also in that unit, gives 1/m in 1/mₑ:

```
    0.01229     0.00083    -0.00002
    0.00083     0.00655    -0.00005
   -0.00002    -0.00005     0.00021
```

Its principal masses are over 30 along (0.99, 0.14, 0.00), over 30 along (−0.14, 0.99, −0.01) and over 30 along [0 0 1]. The conductivity mass of grains side by side is their harmonic mean, 157 mₑ, which says only that the band is flat and its carriers are localised. The Fermi level lies 0.231 eV from the edge, inside the gap, where one parabolic band of free electrons would hold 3.33×10¹⁵ per cm³. The density-of-states mass is therefore (1.00×10¹⁷/3.33×10¹⁵)^(2/3) = 9.65 mₑ.

With four different tenths of the k-points left out of the fit, though never the two at the edges, the conductivity mass is 157.5, 157.6, 157.6 and 157.7. Its largest change, 0.19 mₑ, is taken as the error from the sampling.

For electrons at 300 K, BoltzTraP2 returned these densities and conductivities, with σ/τ in 10¹⁶ S/(m s):

| Fermi level into the band (eV) | Electrons per cm³ | xx | xy | xz | yy | yz | zz |
| --- | --- | --- | --- | --- | --- | --- | --- |
| −0.241 | 1.47×10¹⁶ | 0.0127 | −0.0005 | 0.0000 | 0.0032 | 0.0000 | 0.0000 |
| −0.221 | 3.19×10¹⁶ | 0.0276 | −0.0011 | −0.0001 | 0.0070 | 0.0000 | 0.0000 |
| −0.201 | 6.91×10¹⁶ | 0.0597 | −0.0023 | −0.0001 | 0.0152 | 0.0000 | 0.0001 |
| −0.181 | 1.50×10¹⁷ | 0.1294 | −0.0051 | −0.0003 | 0.0330 | −0.0001 | 0.0002 |
| −0.161 | 3.24×10¹⁷ | 0.2804 | −0.0110 | −0.0006 | 0.0716 | −0.0001 | 0.0005 |
| −0.141 | 7.02×10¹⁷ | 0.6070 | −0.0237 | −0.0013 | 0.1549 | −0.0003 | 0.0010 |
| −0.121 | 1.52×10¹⁸ | 1.3124 | −0.0513 | −0.0028 | 0.3344 | −0.0006 | 0.0021 |
| −0.101 | 3.28×10¹⁸ | 2.8292 | −0.1103 | −0.0060 | 0.7192 | −0.0013 | 0.0045 |
| −0.081 | 7.04×10¹⁸ | 6.0608 | −0.2352 | −0.0128 | 1.5329 | −0.0028 | 0.0096 |
| −0.061 | 1.50×10¹⁹ | 12.8143 | −0.4924 | −0.0270 | 3.2059 | −0.0058 | 0.0198 |
| −0.041 | 3.11×10¹⁹ | 26.3918 | −0.9936 | −0.0556 | 6.4555 | −0.0115 | 0.0390 |
| −0.021 | 6.22×10¹⁹ | 51.7772 | −1.8716 | −0.1091 | 12.1098 | −0.0211 | 0.0704 |

Between those rows, the 1.0×10¹⁷ electrons per cm³ of a net doping of 10¹⁷ have this σ/τ, in the same unit:

```
    0.086498    -0.003385    -0.000182
   -0.003385     0.022084    -0.000041
   -0.000182    -0.000041     0.000139
```

Dividing by ne²/mₑ = 0.2819, also in that unit, gives 1/m in 1/mₑ:

```
    0.30689    -0.01201    -0.00065
   -0.01201     0.07835    -0.00014
   -0.00065    -0.00014     0.00049
```

Its principal masses are 3.3 along [1 0 0], 13 along [0 1 0] and over 30 along [0 0 1]. The conductivity mass of grains side by side is their harmonic mean, 7.78 mₑ. The Fermi level lies 0.192 eV from the edge, inside the gap, where one parabolic band of free electrons would hold 1.51×10¹⁶ per cm³. The density-of-states mass is therefore (1.00×10¹⁷/1.51×10¹⁶)^(2/3) = 3.53 mₑ.

With four different tenths of the k-points left out of the fit, though never the two at the edges, the conductivity mass is 7.776, 7.779, 7.777 and 7.775. Its largest change, 0.0019 mₑ, is taken as the error from the sampling. BoltzTraP2's four fits and sums, for both carriers, took 6 s on 4 CPUs (Intel Xeon).

Hotter carriers reach further from the edge, where a band is no longer a parabola and other valleys begin:

| Carriers | T (K) | Lightest | Middle | Heaviest | Conductivity mass | Density-of-states mass |
| --- | --- | --- | --- | --- | --- | --- |
| holes | 300 | over 30 | over 30 | over 30 | over 30 | 9.65 |
| holes | 600 | over 30 | over 30 | over 30 | over 30 | 5.64 |
| holes | 900 | over 30 | over 30 | over 30 | over 30 | 3.96 |
| electrons | 300 | 3.25 | 12.9 | over 30 | 7.78 | 3.53 |
| electrons | 600 | 5.07 | 28.6 | over 30 | 12.9 | 2.94 |
| electrons | 900 | 7.24 | over 30 | over 30 | 18.8 | 2.47 |

### The undoped crystal

A band holds carriers as N = 2(m kT/2πħ²)^(3/2) levels at its edge would, with m the density-of-states mass above. Heat then excites nᵢ = √(N_c N_v) exp(−E_g/2kT) of each kind. The gap is 0.641 eV, as these bands have it, and is kept at its value for atoms at rest.

| T (K) | N_c (per cm³) | N_v (per cm³) | E_g/2kT | nᵢ (per cm³) | Fermi level above the valence top (eV) |
| --- | --- | --- | --- | --- | --- |
| 300 | 1.66×10²⁰ | 7.53×10²⁰ | 12.40 | 1.45×10¹⁵ | 0.340 |
| 600 | 3.58×10²⁰ | 9.52×10²⁰ | 6.20 | 1.18×10¹⁸ | 0.346 |
| 900 | 5.07×10²⁰ | 1.03×10²¹ | 4.13 | 1.16×10¹⁹ | 0.348 |

### Limits

A mass's error bar is its largest change when a tenth of the k-points is left out of the fit. That covers the sampling alone, and not the functional or the model. Any open shell's filling is the one in which the run settled, and wasn't compared with others. No Boltzmann mobility is given. Moments that heat has disordered would scatter the carriers and change their bands, which this calculation leaves out. Whether the crystal can be doped is a question for its defects.

## Thermoelectric transport in Hg2Ge3Ru3Pb4F44 (S100)

The bands are VASP's, in r²SCAN, with a Hubbard U where the polymorph has one.

The values are those of state S100, which stands for the polymorph. The bands, and any rates of scattering, are those of the calculation of the carriers.

### From the bands alone

The Seebeck coefficient S is the mean entropy that a carrier takes with it, over its charge. It depends on how the time between collisions changes with energy, and not on its size, so with few carriers, all of one kind, the bands nearly settle it. Rigid bands are filled to each doping. Two simple models show how much it hangs on the scattering: one time for all carriers, and a rate in proportion to the density of states, as sound waves give. σ/τ is the conductivity for each second of that one time. A mean S is tr(σS)/tr σ, in which each direction counts by its conductivity, so off-diagonal terms can put it outside the three entries shown. The second model's rate can turn the sign of S, which is that model's doing and no prediction. Where heat excites about as many carriers as the doping gives, electrons and holes cancel in S, which then hangs on the gap and on the ratio of their times.

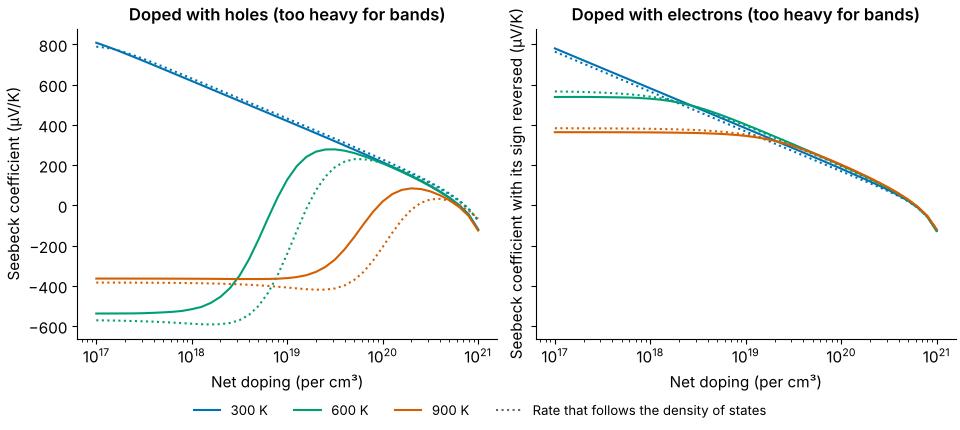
The Seebeck coefficient of Hg2Ge3Ru3Pb4F44 (S100) from its bands alone, for grains side by side. Solid lines give every carrier the same time between collisions, and dotted ones a rate of scattering in proportion to the density of states. Where the carriers are too heavy for bands, the values are only formal.

With holes, which are too heavy for band transport, so that these are formal values, BoltzTraP2's sums give the following, with S in μV/K:

| T (K) | Net doping per cm³ | Fermi level into the band (eV) | S xx | S yy | S zz | Mean S | Mean S in the second model | σ/τ (S/(m s)) |
| --- | --- | --- | --- | --- | --- | --- | --- | --- |
| 300 | 10¹⁷ | −0.231 | +805 | +814 | +816 | +808 | +789 | 1.80×10¹³ |
| 300 | 3×10¹⁷ | −0.202 | +719 | +725 | +722 | +721 | +731 | 5.37×10¹³ |
| 300 | 10¹⁸ | −0.171 | +616 | +621 | +618 | +618 | +630 | 1.79×10¹⁴ |
| 300 | 3×10¹⁸ | −0.143 | +521 | +526 | +524 | +523 | +536 | 5.36×10¹⁴ |
| 300 | 10¹⁹ | −0.111 | +417 | +422 | +419 | +419 | +431 | 1.78×10¹⁵ |
| 300 | 3×10¹⁹ | −0.083 | +321 | +326 | +323 | +323 | +336 | 5.25×10¹⁵ |
| 300 | 10²⁰ | −0.050 | +212 | +218 | +215 | +214 | +228 | 1.66×10¹⁶ |
| 300 | 3×10²⁰ | −0.016 | +101 | +107 | +103 | +103 | +120 | 4.18×10¹⁶ |
| 300 | 10²¹ | +0.053 | −121 | −115 | −118 | −119 | −76 | 3.77×10¹⁶ |
| 600 | 10¹⁷ | −0.344 | −556 | −444 | −116 | −538 | −571 | 2.59×10¹⁵ |
| 600 | 3×10¹⁷ | −0.339 | −556 | −434 | −80 | −536 | −576 | 2.40×10¹⁵ |
| 600 | 10¹⁸ | −0.325 | −545 | −374 | +60 | −516 | −588 | 1.88×10¹⁵ |
| 600 | 3×10¹⁸ | −0.291 | −431 | −121 | +305 | −366 | −575 | 1.21×10¹⁵ |
| 600 | 10¹⁹ | −0.234 | +57 | +276 | +388 | +128 | −240 | 1.25×10¹⁵ |
| 600 | 3×10¹⁹ | −0.177 | +264 | +304 | +318 | +279 | +181 | 2.86×10¹⁵ |
| 600 | 10²⁰ | −0.112 | +206 | +212 | +212 | +208 | +210 | 8.70×10¹⁵ |
| 600 | 3×10²⁰ | −0.045 | +99 | +102 | +101 | +100 | +115 | 2.17×10¹⁶ |
| 600 | 10²¹ | +0.090 | −123 | −120 | −122 | −122 | −71 | 1.88×10¹⁶ |
| 900 | 10¹⁷ | −0.348 | −376 | −293 | −69 | −364 | −384 | 1.79×10¹⁶ |
| 900 | 3×10¹⁷ | −0.347 | −376 | −292 | −67 | −364 | −384 | 1.77×10¹⁶ |
| 900 | 10¹⁸ | −0.345 | −377 | −290 | −58 | −365 | −386 | 1.72×10¹⁶ |
| 900 | 3×10¹⁸ | −0.338 | −380 | −284 | −33 | −366 | −392 | 1.60×10¹⁶ |
| 900 | 10¹⁹ | −0.315 | −382 | −248 | +53 | −362 | −408 | 1.24×10¹⁶ |
| 900 | 3×10¹⁹ | −0.263 | −326 | −86 | +188 | −278 | −415 | 7.92×10¹⁵ |
| 900 | 10²⁰ | −0.174 | −32 | +129 | +194 | +20 | −207 | 7.78×10¹⁵ |
| 900 | 3×10²⁰ | −0.074 | +62 | +91 | +98 | +73 | +27 | 1.51×10¹⁶ |
| 900 | 10²¹ | +0.127 | −126 | −123 | −123 | −125 | −66 | 1.25×10¹⁶ |

With four different tenths of the k-points left out of the fit, the mean S at 300 K and 10¹⁹ holes per cm³ is +418.9, +418.9, +418.9 and +418.8.

With electrons, which are too heavy for band transport, so that these are formal values, BoltzTraP2's sums give the following, with S in μV/K:

| T (K) | Net doping per cm³ | Fermi level into the band (eV) | S xx | S yy | S zz | Mean S | Mean S in the second model | σ/τ (S/(m s)) |
| --- | --- | --- | --- | --- | --- | --- | --- | --- |
| 300 | 10¹⁷ | −0.192 | −790 | −741 | −717 | −780 | −764 | 3.62×10¹⁴ |
| 300 | 3×10¹⁷ | −0.163 | −696 | −646 | −623 | −685 | −669 | 1.09×10¹⁵ |
| 300 | 10¹⁸ | −0.132 | −592 | −542 | −519 | −581 | −565 | 3.62×10¹⁵ |
| 300 | 3×10¹⁸ | −0.104 | −497 | −447 | −424 | −487 | −470 | 1.08×10¹⁶ |
| 300 | 10¹⁹ | −0.072 | −393 | −343 | −320 | −383 | −367 | 3.59×10¹⁶ |
| 300 | 3×10¹⁹ | −0.042 | −298 | −247 | −225 | −288 | −272 | 1.06×10¹⁷ |
| 300 | 10²⁰ | −0.006 | −192 | −137 | −119 | −182 | −169 | 3.30×10¹⁷ |
| 300 | 3×10²⁰ | +0.036 | −89 | −24 | −17 | −80 | −74 | 8.05×10¹⁷ |
| 300 | 10²¹ | +0.134 | +121 | +181 | +152 | +124 | +130 | 5.96×10¹⁷ |
| 600 | 10¹⁷ | −0.293 | −555 | −454 | −155 | −538 | −566 | 2.80×10¹⁵ |
| 600 | 3×10¹⁷ | −0.289 | −553 | −461 | −189 | −538 | −561 | 3.03×10¹⁵ |
| 600 | 10¹⁸ | −0.274 | −541 | −471 | −285 | −530 | −540 | 3.97×10¹⁵ |
| 600 | 3×10¹⁸ | −0.240 | −497 | −451 | −385 | −490 | −488 | 7.47×10¹⁵ |
| 600 | 10¹⁹ | −0.184 | −407 | −369 | −354 | −401 | −396 | 2.20×10¹⁶ |
| 600 | 3×10¹⁹ | −0.126 | −313 | −275 | −267 | −307 | −301 | 6.40×10¹⁶ |
| 600 | 10²⁰ | −0.059 | −205 | −166 | −160 | −199 | −194 | 2.00×10¹⁷ |
| 600 | 3×10²⁰ | +0.013 | −95 | −54 | −52 | −90 | −86 | 4.89×10¹⁷ |
| 600 | 10²¹ | +0.164 | +125 | +167 | +132 | +128 | +129 | 3.80×10¹⁷ |
| 900 | 10¹⁷ | −0.293 | −375 | −293 | −72 | −364 | −383 | 1.80×10¹⁶ |
| 900 | 3×10¹⁷ | −0.292 | −375 | −294 | −74 | −363 | −383 | 1.81×10¹⁶ |
| 900 | 10¹⁸ | −0.290 | −374 | −295 | −82 | −363 | −380 | 1.87×10¹⁶ |
| 900 | 3×10¹⁸ | −0.283 | −370 | −298 | −105 | −360 | −374 | 2.02×10¹⁶ |
| 900 | 10¹⁹ | −0.260 | −352 | −299 | −168 | −345 | −352 | 2.66×10¹⁶ |
| 900 | 3×10¹⁹ | −0.208 | −302 | −267 | −224 | −298 | −297 | 4.99×10¹⁶ |
| 900 | 10²⁰ | −0.117 | −206 | −177 | −173 | −202 | −199 | 1.40×10¹⁷ |
| 900 | 3×10²⁰ | −0.014 | −97 | −68 | −74 | −93 | −91 | 3.39×10¹⁷ |
| 900 | 10²¹ | +0.190 | +117 | +146 | +8 | +119 | +120 | 2.86×10¹⁷ |

With four different tenths of the k-points left out of the fit, the mean S at 300 K and 10¹⁹ electrons per cm³ is −382.8, −382.8, −382.8 and −382.8.

### Limits

The error bar on a Seebeck coefficient from the bands alone is its largest change when a tenth of the k-points is left out of the fit. That covers the sampling alone, and not the functional or the model. U − J is 2.1 eV on Ru d, as fixed by matching HSE06's moment in this compound. The moments were started parallel, as in the lowest of the calculated orders that fit this cell, and the cell ended with 8.0 μB. That state is kept at every temperature. That parts the two spins' edges by 935 meV for holes and 508 meV for electrons. Once heat disorders the moments both spins would count alike, which can double a band's effective density of states and add up to (k/e) ln 2 to the size of its Seebeck coefficient. Any open shell's filling is the one in which the run settled, and wasn't compared with others. No power factor is given. Moments that heat has disordered would scatter the carriers and change their bands, which this calculation leaves out. The holes are so heavy that they may hop, and the Seebeck coefficient of a band then doesn't apply. The electrons are so heavy that they may hop, and the Seebeck coefficient of a band then doesn't apply. The bands are taken as rigid, and as they are at 0 K. Whether the crystal can be doped so far, or survives these temperatures, isn't decided here.
